# Simulated properties of Ca3Cr2Ga2O3F18, polymorph S16

The nominal charges in Ca3Cr2Ga2O3F18 are Ca +2, Cr +6, Ga +3, O -2 and F -1. A structure search gave the polymorphs and their orderings their names. “The learned potential” is the interatomic potential of that search. Our DFT code, like VASP, is a plane-wave DFT code. These logs supplement a report on the compound, whose other calculations supply the inputs that aren't derived here.

S16, an ordered state, as relaxed in r²SCAN+rVV10 with no U, in fractional coordinates:
P1; a 6.935, b 7.224, c 8.654, α 91.0, β 106.4, γ 113.9
Ca 0.497 0.310 0.758
Ca 0.424 0.006 0.102
Ca 0.013 0.059 0.373
Cr 0.801 0.762 0.013
Cr 0.666 0.327 0.457
Ga 0.976 0.114 0.751
Ga 0.995 0.453 0.078
O 0.306 0.793 0.679
O 0.372 0.735 0.582
O 0.898 0.488 0.467
F 0.495 0.322 0.258
F 0.093 0.967 0.135
F 0.235 0.072 0.859
F 0.673 0.098 0.365
F 0.778 0.931 0.845
F 0.758 0.234 0.664
F 0.148 0.288 0.632
F 0.692 0.243 0.995
F 0.587 0.493 0.558
F 0.075 0.317 0.934
F 0.513 0.569 0.908
F 0.705 0.897 0.141
F 0.889 0.593 0.896
F 0.887 0.916 0.577
F 0.261 0.679 0.130
F 0.863 0.602 0.176
F 0.055 0.334 0.257
F 0.371 0.122 0.489
Ca has 7 or 8 F at 2.19–2.56 Å; Cr has 5 or 6 O/F at 1.53–1.96 Å; Ga has 6 F at 1.82–2.01 Å; O–O contacts of 1.21 Å.
By those neighbours, the Ca polyhedra share corners and edges with one another and form sheets; no two Cr share an anion; the Ga polyhedra share corners with one another and form isolated groups. All the bonds between cations and anions together form isolated groups and a three-dimensional network.

A calculation below may use another cell or other axes, or relax the structure again.

## Magnetism of Ca3Cr2Ga2O3F18, polymorph S16

These runs look for the magnetic ground state. They fix a Hubbard U, try several fillings of the open shells, and go on to compare spin orders where there are any to compare.

Starting structure, polymorph S16, as r²SCAN+rVV10 relaxed it
atoms  volume (Å³ an atom)
28     13.432

Our DFT code, linear response in r²SCAN+U, polymorph S16, in a first state, with U in = Cr 4.0 eV, cell repeated 1×1×1
Crystal: 28 atoms, lattice volume = 376.093 Å³
Cr (atom 24 and its equivalents): n₀ = 3.9842, χ₀ = -0.1604 eV⁻¹, χ = -0.1064 eV⁻¹, U = 3.166 eV
Cr (atom 25 and its equivalents): n₀ = 4.0377, χ₀ = -0.4289 eV⁻¹, χ = -0.1275 eV⁻¹, U = 5.514 eV

Our DFT code, linear response in r²SCAN+U, polymorph S16, in the lowest state of the search below, with U in = Cr 4.34 eV, cell repeated 1×1×1
Crystal: 28 atoms, lattice volume = 376.093 Å³
Cr (atom 24 and its equivalents): n₀ = 3.9748, χ₀ = -0.1598 eV⁻¹, χ = -0.1057 eV⁻¹, U = 3.206 eV
Cr (atom 25 and its equivalents): n₀ = 4.0317, χ₀ = -0.4223 eV⁻¹, χ = -0.1267 eV⁻¹, U = 5.523 eV

U by element, polymorph S16. The U used comes from the state before the last search, as the mean over that element's sites, and the last column is how far it moves when recalculated in that search's lowest state
element  U used (eV)  from             change (eV)
Cr       4.34         linear response  0.02

Occupation-matrix control in r²SCAN+U, polymorph S16, Cr with 0 electrons on one of the cell's two Cr ions, over which the whole cell's energy is shared, while the others start as they last ended: 1 of 1 starts converged (the shell has 1 high-spin filling), and the lowest 1 are listed. Heights are counted from the state that the search began with, which lies below them all
start           above lowest (eV an ion)  gap (eV)  moments (μB)
↑ none, ↓ none  0.0009                    1.11      O |m| 0.50 to 0.59 Cr -2.38,+1.17

Occupation-matrix control in r²SCAN+U, polymorph S16, Cr with 1 electrons on one of the cell's two Cr ions, over which the whole cell's energy is shared, while the others start as they last ended: 5 of 5 starts converged, and the lowest 5 end within 1 meV an ion of each other
above lowest (eV an ion)  gap (eV)  moments (μB)
0.0000                    1.12      O |m| 0.50 to 0.59 Cr +2.38,+1.17

Our DFT code, U-ramping in r²SCAN+U, polymorph S16 (some columns)
ramp step   1: up U = 0.0000 eV  F+E_penalty+E_count = -36117.03486423 eV  (n_scf = 25, accepted)
ramp step   2: up U = 0.2500 eV  F+E_penalty+E_count = -36116.65810834 eV  (n_scf = 12, accepted)
ramp step   3: up U = 0.5000 eV  F+E_penalty+E_count = -36116.28270338 eV  (n_scf = 12, accepted)
ramp step   4: up U = 1.0000 eV  F+E_penalty+E_count = -36115.53605660 eV  (n_scf = 13, accepted)
ramp step   5: up U = 1.5000 eV  F+E_penalty+E_count = -36114.79520485 eV  (n_scf = 14, accepted)
ramp step   6: up U = 2.2500 eV  F+E_penalty+E_count = -36113.69566292 eV  (n_scf = 15, accepted)
ramp step   7: up U = 3.0000 eV  F+E_penalty+E_count = -36112.61182157 eV  (n_scf = 15, accepted)
ramp step   8: up U = 3.7500 eV  F+E_penalty+E_count = -36111.54597392 eV  (n_scf = 16, accepted)
ramp step   9: up U = 4.3400 eV  F+E_penalty+E_count = -36110.72181827 eV  (n_scf = 15, accepted)

The routes to the ground state at that U, polymorph S16. Each is named for its start, which the run is free to leave. The fillings tried have the nominal charge's count of electrons, or one within an electron of it. Where none of them beat the state that the search began with, an element's lowest filling is that state's
route                          E (eV)        gap (eV)  moments (μB)
lowest of all                  -36110.72182  1.113     O +0.55,+0.59,-0.51 Cr +2.38,+1.18
each element's lowest filling  -36110.72179  1.115     O +0.55,+0.59,-0.50 Cr +2.38,+1.17
Our code's search              -36110.72182  1.114     O +0.55,+0.59,-0.51 Cr +2.38,+1.18
U-ramping                      -36110.72182  1.113     O +0.55,+0.59,-0.51 Cr +2.38,+1.18

The state that goes on, after relaxation of the cell and atoms in r²SCAN+U+D4, polymorph S16
state      atoms  volume (Å³ an atom)  space group  E (eV)        gap (eV)  moments (μB)
filling 1  28     13.666               P1           -36112.27843  0.81      O +0.52,+0.56,-0.87 Cr +2.40,+1.63

The primitive cell to which the supercells and wavevectors below refer, and its spins, polymorph S16
a =   6.9145  -0.0190  -0.0036  (Å; length 6.914)
b =  -2.9762   6.6937   0.0428  (Å; length 7.326)
c =  -2.3881  -1.0739   8.2721  (Å; length 8.677)
element  fractional position   moment (μB)
O        0.2629 0.7571 0.6627  +0.53
Cr       0.8035 0.7634 0.0167  +2.40
Cr       0.6549 0.3144 0.4541  +1.63

Collinear spin orders in r²SCAN+U, polymorph S16, with each oxygen molecule as one spin at its centre: the lowest 14 of 38, each against parallel spins in its own supercell (rows of the matrix on the primitive cell)
supercell    spins      above parallel (meV a primitive cell)  gap (eV)
100/030/001  uuuuuuddd  0.049                                  0.81
100/020/001  uuuddd     0.074                                  0.81
100/010/003  uuuuuuddd  0.114                                  0.81
100/010/002  uuuddd     0.171                                  0.81
100/012/003  uuuuuuddd  0.178                                  0.81
100/011/002  uuuddd     0.267                                  0.81
101/012/003  uuuduuudd  0.691                                  0.81
110/030/001  uuuduuudd  0.751                                  0.81
101/011/002  uddduu     1.038                                  0.81
101/010/002  uddduu     1.091                                  0.81
110/020/001  uddduu     1.127                                  0.81
200/010/001  uddduu     1.205                                  0.81
100/011/002  ududud     1.527                                  0.81
100/010/002  ududud     1.568                                  0.81

The order that is called the lowest from here on, polymorph S16
uuu in 100/010/001

Heisenberg fit, E = −Σ J s·s′ over pairs of unit spins within 7.0 Å, polymorph S16: 38 orders, rms energy 48.026 meV, rms miss of an order that is left out 0.516 meV
pair   distance (Å)  pairs a cell  J (meV)  error (meV)
Cr–Cr  5.06–5.06     1             0.839    0.051
Cr–Cr  5.51–5.51     1             0.045    0.050
Cr–Cr  5.81–5.81     1             0.060    0.048
Cr–Cr  6.12–6.12     1             0.022    0.050
Cr–Cr  6.45–6.45     1             0.015    0.050
Cr–Cr  6.91–6.91     2             0.047    0.045
Cr–O   4.04–4.04     1             0.067    0.051
Cr–O   4.20–4.20     1             36.487   0.052
Cr–O   4.34–4.34     1             0.030    0.051
Cr–O   5.06–5.06     1             0.735    0.052
Cr–O   5.51–5.51     1             -0.060   0.053
Cr–O   5.60–5.60     1             -0.013   0.052
Cr–O   6.96–6.96     1             -0.006   0.051
O–O    6.91–6.91     1             -0.351   0.093

Our DFT code, HSE06, polymorph S16, the lowest order, run in supercell 100/020/001
Crystal: 56 atoms, lattice volume = 765.289 Å³
Magnetization: 12.0000 μB (234.0000 up, 222.0000 down)
Absolute magnetization: 16.5632 μB (∫|ρ↑−ρ↓|, with the PAW one-centre terms)
E sigma→0 (E₀):  -72085.074859 eV

Our DFT code, HSE06, polymorph S16, a rival (uuuddd in 100/020/001), run in supercell 100/020/001
Crystal: 56 atoms, lattice volume = 765.289 Å³
Magnetization: 0.0000 μB (228.0000 up, 228.0000 down)
Absolute magnetization: 16.5613 μB (∫|ρ↑−ρ↓|, with the PAW one-centre terms)
E sigma→0 (E₀):  -72085.074774 eV

That rival above the lowest order, polymorph S16. It is the closest among the orders that fit one supercell with the lowest, kept their moments before the hybrid and differ from it in the fitted pairs' alignments. The hybrid's difference is rounded to a hundredth of a meV
functional  meV a primitive cell
r²SCAN+U    0.074
HSE06       0.040
other orders that lie below that rival in r²SCAN+U and weren't run in HSE06: 1, the nearest within 0.049 meV of the lowest

The lowest order after its own relaxation in r²SCAN+U+D4, polymorph S16
state         atoms  volume (Å³ an atom)  space group  E (eV)        gap (eV)  moments (μB)
lowest order  28     13.666               P1           -36112.27843  0.81      O +0.52,+0.56,-0.87 Cr +2.40,+1.63



Our DFT code, the lowest of the runs with spin–orbit coupling, polymorph S16. Fully relativistic potentials give this energy a zero of its own.
r²SCAN+U gives a shell that isn't half full too little orbital moment, in an f shell by several times, so its orbital and total moments here are unreliable
Magnetization: |M| = 5.9984 μB,  M = (+4.9142, +3.3067, -0.9478) μB
E sigma→0 (E₀):  -36101.272433 eV
--- Hubbard shell moments (per corrected site; Tr N in electrons; μ in μ_B) ---
  shell 0 (Cr): Tr N=3.9614  μ_S=(+2.3117, +1.5552, -0.4458)  μ_L=(-0.0252, -0.0167, +0.0043)  μ=(+2.2864, +1.5385, -0.4415)
  shell 1 (Cr): Tr N=4.0183  μ_S=(+1.7861, +1.2019, -0.3445)  μ_L=(-0.0221, -0.0159, +0.0023)  μ=(+1.7640, +1.1859, -0.3422)

Our DFT code, high-frequency dielectric response in HSE06, polymorph S16
The run left the spins that it started with, so it sets no share of exact exchange, and the final method is HSE06+D4.

On the structure relaxed in HSE06+D4, polymorph S16 (28 atoms, P1, 13.741 Å³ an atom). The gaps are between the points of a coarse k-mesh, and so are upper limits
method and order        E (eV)        gap (eV)  net moment (μB)  moments (μB)
HSE06+D4, lowest order  -36045.95866  2.997     6.0              O +0.54,+0.57,-0.26 Cr +2.37,+0.89
runs in which some moments turned over or changed size, to under a third, and which so ended in another state than they started in: that relaxation

The lowest order's own cell after that relaxation, and its moments over 0.3 μB, polymorph S16. Some moments turned over or were lost in that relaxation, so this is no longer the lowest order
a =   6.9699   0.0137  -0.0016  (Å; length 6.970)
b =  -2.9685   6.6847  -0.0084  (Å; length 7.314)
c =  -2.4102  -1.1481   8.2526  (Å; length 8.674)
element  fractional position   moment (μB)
O        0.3015 0.7860 0.6763  +0.54
O        0.3655 0.7346 0.5776  +0.57
Cr       0.8047 0.7634 0.0157  +2.37
Cr       0.6626 0.3207 0.4552  +0.89

Our DFT code, HSE06+D4, polymorph S16: the lowest order once more, with slower mixing and whole bands filled, since none of the final hybrid runs ended in it. It is on the structure that r²SCAN+U+D4 relaxed, at 500 eV and on a 2×2×2 k-mesh
Crystal: 28 atoms, lattice volume = 382.644 Å³
Magnetization: 6.0000 μB (117.0000 up, 111.0000 down)
Absolute magnetization: 8.2821 μB (∫|ρ↑−ρ↓|, with the PAW one-centre terms)
E sigma→0 (E₀):  -36045.600336 eV
gap on that mesh (eV): 2.329
element  moment in r²SCAN+U (μB)  in HSE06 (μB)
O        +0.53                    +0.54
O        +0.56                    +0.57
O        -0.88                    -0.74
Cr       +2.40                    +2.39
Cr       +1.63                    +1.41

### Limits

An order is the lowest only among the collinear ones that were tried, and on the one state of the open shells that they started from. Any temperature is for classical spins with fitted couplings. For an open f shell that isn't half filled, those leave out the shell's large anisotropy, and the temperature is no prediction.

## Charges and bonding of Ca3Cr2Ga2O3F18 in polymorph S16

It is one ordered structure, in space group P1.

Bader's analysis divides space at the surfaces across which the electron density has no gradient, so that each nucleus has a basin. The basins were found in the density of all electrons, rebuilt from the projector-augmented waves, with the weights of Yu and Trinkle in critic2. The smooth valence density was then added up in them, since a grid can't resolve the cusps at the nuclei.

The cell has 28 atoms, and these vectors in Å, which fix the axes x, y and z and all fractional coordinates: a₁ = (6.9349, 0.0229, -0.0165); a₂ = (-2.9448, 6.5967, -0.0456); a₃ = (-2.4175, -1.1916, 8.2241). The density is that of r²SCAN+rVV10 in VASP at 600 eV, on a 3×3×2 mesh of k-points, and is tabulated on a grid of 120×128×150 points. A Hubbard U − J of 2.2 eV on the d shell of Cr is added, as calculated in VASP for this composition, chosen within the range tried to match HSE06's moment, and the structure is kept as it was relaxed, without a U and with the relaxation's own spins. The spins are in the lowest collinear order that was found for a cell of 28 atoms, with all parallel.

```
       N       E                     dE             d eps       ncg     rms          rms(c)
DAV:   1     0.607683262538E+04    0.60768E+04   -0.10910E+05  5984   0.215E+03
DAV:   2     0.108739108331E+04   -0.49894E+04   -0.48123E+04  7800   0.112E+03
DAV:   3    -0.156816984327E+03   -0.12442E+04   -0.11638E+04 10552   0.564E+02
DAV:   4    -0.345445968195E+03   -0.18863E+03   -0.18370E+03 11520   0.265E+02
DAV:   5    -0.362104865804E+03   -0.16659E+02   -0.16265E+02 11520   0.888E+01
DAV:   6    -0.364304924233E+03   -0.22001E+01   -0.21515E+01 11448   0.280E+01    0.545E+01
DAV:   7    -0.246805565807E+03    0.11750E+03   -0.18658E+02 10344   0.889E+01    0.340E+01
DAV:   8    -0.243383330602E+03    0.34222E+01   -0.93469E+01 11208   0.526E+01    0.424E+01
DAV:   9    -0.236912453082E+03    0.64709E+01   -0.70081E+01 11120   0.334E+01    0.275E+01
DAV:  10    -0.238840782072E+03   -0.19283E+01   -0.40865E+00 10536   0.164E+01    0.219E+01
DAV:  11    -0.240247717671E+03   -0.14069E+01   -0.54384E+00 10504   0.199E+01    0.128E+01
DAV:  12    -0.240388243294E+03   -0.14053E+00   -0.21326E+00 11056   0.128E+01    0.767E+00
DAV:  13    -0.240404217385E+03   -0.15974E-01   -0.10383E+00 10424   0.149E+01    0.198E+00
DAV:  14    -0.240428453250E+03   -0.24236E-01   -0.13237E-01 11192   0.404E+00    0.104E+00
DAV:  15    -0.240420522642E+03    0.79306E-02   -0.28895E-02 10848   0.203E+00    0.887E-01
DAV:  16    -0.240414439168E+03    0.60835E-02   -0.12985E-02 11080   0.123E+00    0.780E-01
DAV:  17    -0.240406918126E+03    0.75210E-02   -0.10254E-02 10464   0.174E+00    0.371E-01
DAV:  18    -0.240405449811E+03    0.14683E-02   -0.81547E-03 11136   0.682E-01    0.315E-01
DAV:  19    -0.240404252411E+03    0.11974E-02   -0.12390E-03 11344   0.402E-01    0.288E-01
DAV:  20    -0.240402471930E+03    0.17805E-02   -0.12437E-03 10656   0.618E-01    0.214E-01
DAV:  21    -0.240401378788E+03    0.10931E-02   -0.16398E-03 10568   0.673E-01    0.105E-01
DAV:  22    -0.240401124620E+03    0.25417E-03   -0.11383E-03 11048   0.362E-01    0.566E-02
DAV:  23    -0.240401091596E+03    0.33024E-04   -0.18403E-04  9352   0.125E-01    0.468E-02
DAV:  24    -0.240400954156E+03    0.13744E-03   -0.87857E-05  6872   0.256E-01    0.250E-02
DAV:  25    -0.240400993740E+03   -0.39584E-04   -0.19907E-04  8848   0.724E-02    0.131E-02
DAV:  26    -0.240400987178E+03    0.65618E-05   -0.60451E-06  4872   0.734E-02
   1 F= -.24040099E+03 E0= -.24040099E+03  d E =-.440068E-45  mag=     6.0004
```

This is critic2's table, with the atoms in order of atomic number. Volumes are in bohr³, each of 0.14818 Å³. The last column has the valence electrons in each basin, and the columns cp, ncp and mult, which label the sites, aren't used. Nor are Pop and Lap, the sums of the whole density and its Laplacian, which the cusps spoil.

```
* Integrated atomic properties
# Integrable properties 1 to 4
# Id   cp   ncp   Name  Z   mult     Volume            Pop             Lap          electrons
  1    1    1      O    8   --   1.10881298E+02  8.03657930E+00 -1.37015375E-01  6.03546048E+00
  2    2    2      O    8   --   1.09345068E+02  7.95360504E+00 -1.24585216E-01  5.96241185E+00
  3    3    3      O    8   --   1.04849696E+02  8.46919749E+00 -1.49260716E-01  6.47524143E+00
  4    4    4      F    9   --   1.07333723E+02  9.60871546E+00 -4.11701472E-01  7.63067166E+00
  5    5    5      F    9   --   9.22537854E+01  9.77473356E+00 -1.62319900E+00  7.77880428E+00
  6    6    6      F    9   --   9.76715659E+01  9.82588891E+00  1.98660826E-01  7.79317495E+00
  7    7    7      F    9   --   9.18323795E+01  9.69925203E+00  2.69818203E+00  7.70854995E+00
  8    8    8      F    9   --   9.06543458E+01  9.74408393E+00  1.39577986E-02  7.73648781E+00
  9    9    9      F    9   --   8.42794022E+01  9.75975761E+00 -1.18134139E+00  7.73663600E+00
  10   10   10     F    9   --   9.34368846E+01  9.84686994E+00 -2.18476180E-01  7.77706314E+00
  11   11   11     F    9   --   9.27467769E+01  9.82165331E+00 -7.46104212E-03  7.79354528E+00
  12   12   12     F    9   --   1.03928135E+02  9.62765252E+00  5.08672758E-02  7.65061841E+00
  13   13   13     F    9   --   9.53041532E+01  9.74151970E+00  4.07476281E-02  7.74481861E+00
  14   14   14     F    9   --   1.04997900E+02  9.71746849E+00 -2.69055430E-02  7.73138023E+00
  15   15   15     F    9   --   9.74837123E+01  9.75355348E+00  1.62417439E+00  7.76076580E+00
  16   16   16     F    9   --   9.76806011E+01  9.74311768E+00 -3.06498460E-01  7.75670916E+00
  17   17   17     F    9   --   1.14571615E+02  9.73192247E+00  2.33141646E-01  7.75639898E+00
  18   18   18     F    9   --   1.21724536E+02  9.73501398E+00  4.19472498E-02  7.75996816E+00
  19   19   19     F    9   --   9.72589963E+01  9.70908622E+00 -7.70141168E-02  7.73252715E+00
  20   20   20     F    9   --   1.05273912E+02  9.74081202E+00  8.75442314E-01  7.75804906E+00
  21   21   21     F    9   --   9.77854428E+01  9.76708067E+00  4.09335968E-02  7.79553320E+00
  22   22   22     Ca   20  --   7.61276723E+01  1.81970369E+01  1.12479896E+00  8.31208175E+00
  23   23   23     Ca   20  --   8.30293473E+01  1.84238242E+01 -2.86794812E-01  8.27992768E+00
  24   24   24     Ca   20  --   8.38479703E+01  1.81116953E+01 -2.61534858E+00  8.28871701E+00
  25   25   25     Cr   24  --   5.01730508E+01  2.17208778E+01  1.40771855E-01  1.19227996E+01
  26   26   26     Cr   24  --   4.28735696E+01  2.14295303E+01 -2.03078793E-01  1.16960714E+01
  27   27   27     Ga   31  --   4.51934259E+01  2.77442943E+01  7.36945112E-02  1.08123688E+01
  28   28   28     Ga   31  --   4.54594237E+01  2.79229324E+01  2.11360610E-01  1.08132182E+01
------------------------------------------------------------------------------------------------
  Sum                            2.53799839E+03  3.53357755E+02 -5.55744339E-12  2.28000000E+02
```

critic2 took 8.5 s, reading the grids included, with 16 threads (AMD EPYC).

The basins hold 228.000 of the cell's 228 valence electrons, and fill 376.09 of its 376.09 Å³. An atom's charge is the valence count that the calculation gives it, less the electrons N in its basin. Its radius is that of a sphere of the basin's volume.

The moments are sums of VASP's spin density in soft-edged spheres round the atoms, as large as can be without overlapping (radii O 0.55 Å, Cr 0.70 Å). They miss the spin between the spheres, so they can lie below VASP's projected moments.

| Site | Atoms | Fractional position | Valence | N | Charge (e) | Volume (Å³) | Radius (Å) | Moment in a sphere (μB) |
| --- | --- | --- | --- | --- | --- | --- | --- | --- |
| Ca1 | 1 | 0.497 0.310 0.758 | 10 | 8.312 | +1.688 | 11.28 | 1.39 | 0.00 |
| Ca2 | 1 | 0.424 0.006 0.102 | 10 | 8.280 | +1.720 | 12.30 | 1.43 | 0.00 |
| Ca3 | 1 | 0.013 0.059 0.373 | 10 | 8.289 | +1.711 | 12.42 | 1.44 | 0.00 |
| Cr1 | 1 | 0.801 0.762 0.013 | 14 | 11.923 | +2.077 | 7.43 | 1.21 | +2.01 |
| Cr2 | 1 | 0.666 0.327 0.457 | 14 | 11.696 | +2.304 | 6.35 | 1.15 | +0.96 |
| Ga1 | 1 | 0.976 0.114 0.751 | 13 | 10.812 | +2.188 | 6.70 | 1.17 | 0.00 |
| Ga2 | 1 | 0.995 0.453 0.078 | 13 | 10.813 | +2.187 | 6.74 | 1.17 | 0.00 |
| O1 | 1 | 0.306 0.793 0.679 | 6 | 6.035 | -0.035 | 16.43 | 1.58 | +0.56 |
| O2 | 1 | 0.372 0.735 0.582 | 6 | 5.962 | +0.038 | 16.20 | 1.57 | +0.60 |
| O3 | 1 | 0.898 0.488 0.467 | 6 | 6.475 | -0.475 | 15.54 | 1.55 | -0.23 |
| F1 | 1 | 0.495 0.322 0.258 | 7 | 7.631 | -0.631 | 15.91 | 1.56 | +0.02 |
| F2 | 1 | 0.093 0.967 0.135 | 7 | 7.779 | -0.779 | 13.67 | 1.48 | +0.01 |
| F3 | 1 | 0.235 0.072 0.859 | 7 | 7.793 | -0.793 | 14.47 | 1.51 | 0.00 |
| F4 | 1 | 0.673 0.098 0.365 | 7 | 7.708 | -0.708 | 13.61 | 1.48 | +0.01 |
| F5 | 1 | 0.777 0.931 0.845 | 7 | 7.737 | -0.737 | 13.43 | 1.47 | +0.02 |
| F6 | 1 | 0.758 0.234 0.664 | 7 | 7.737 | -0.737 | 12.49 | 1.44 | 0.00 |
| F7 | 1 | 0.148 0.288 0.632 | 7 | 7.777 | -0.777 | 13.85 | 1.49 | 0.00 |
| F8 | 1 | 0.692 0.243 0.995 | 7 | 7.793 | -0.793 | 13.74 | 1.49 | 0.00 |
| F9 | 1 | 0.587 0.493 0.558 | 7 | 7.651 | -0.651 | 15.40 | 1.54 | +0.03 |
| F10 | 1 | 0.075 0.317 0.934 | 7 | 7.745 | -0.745 | 14.12 | 1.50 | 0.00 |
| F11 | 1 | 0.513 0.569 0.908 | 7 | 7.731 | -0.731 | 15.56 | 1.55 | +0.03 |
| F12 | 1 | 0.705 0.897 0.141 | 7 | 7.761 | -0.761 | 14.45 | 1.51 | +0.02 |
| F13 | 1 | 0.889 0.593 0.896 | 7 | 7.757 | -0.757 | 14.47 | 1.51 | +0.01 |
| F14 | 1 | 0.887 0.916 0.577 | 7 | 7.756 | -0.756 | 16.98 | 1.59 | 0.00 |
| F15 | 1 | 0.261 0.679 0.130 | 7 | 7.760 | -0.760 | 18.04 | 1.63 | 0.00 |
| F16 | 1 | 0.863 0.602 0.176 | 7 | 7.732 | -0.732 | 14.41 | 1.51 | 0.00 |
| F17 | 1 | 0.055 0.334 0.257 | 7 | 7.758 | -0.758 | 15.60 | 1.55 | 0.00 |
| F18 | 1 | 0.371 0.122 0.489 | 7 | 7.795 | -0.795 | 14.49 | 1.51 | 0.00 |

For an error bar the charges were found again in r²SCAN+U with lighter settings: 500 eV, a 2×2×1 mesh, a grid of 96×100×120 points and no rVV10.

```
* Integrated atomic properties
# Integrable properties 1 to 4
# Id   cp   ncp   Name  Z   mult     Volume            Pop             Lap          electrons
  1    1    1      O    8   --   1.10801024E+02  7.99683890E+00  8.96181817E-02  6.03578182E+00
  2    2    2      O    8   --   1.09363918E+02  7.93762095E+00  5.40339827E-01  5.96180481E+00
  3    3    3      O    8   --   1.04784134E+02  8.49454046E+00  1.22947083E-01  6.47032946E+00
  4    4    4      F    9   --   1.07210591E+02  9.61004812E+00 -1.18220445E-01  7.62856896E+00
  5    5    5      F    9   --   9.21753430E+01  9.79574972E+00 -7.97645650E-01  7.77856796E+00
  6    6    6      F    9   --   9.73874275E+01  9.77412171E+00 -1.33256628E-01  7.79214055E+00
  7    7    7      F    9   --   9.16908774E+01  9.71571957E+00 -1.27869651E+00  7.70696092E+00
  8    8    8      F    9   --   9.05794755E+01  9.68193004E+00  2.04516892E-01  7.73502413E+00
  9    9    9      F    9   --   8.42199342E+01  9.69130043E+00  3.75506214E+00  7.73681006E+00
  10   10   10     F    9   --   9.33102125E+01  9.79627302E+00  6.64043289E-01  7.77649716E+00
  11   11   11     F    9   --   9.26999636E+01  9.74008873E+00  2.40543526E-01  7.79336933E+00
  12   12   12     F    9   --   1.04060746E+02  9.64885451E+00 -9.38220884E-01  7.64910627E+00
  13   13   13     F    9   --   9.50865209E+01  9.74725732E+00 -4.14959409E-02  7.74346784E+00
  14   14   14     F    9   --   1.04716806E+02  9.82036192E+00 -1.31314329E-01  7.72986097E+00
  15   15   15     F    9   --   9.72731040E+01  9.82258397E+00  8.59764158E-01  7.75995502E+00
  16   16   16     F    9   --   9.75653307E+01  9.70274262E+00  2.55378129E-01  7.75609184E+00
  17   17   17     F    9   --   1.14688645E+02  9.73255571E+00  2.19552047E-01  7.75601134E+00
  18   18   18     F    9   --   1.21518795E+02  9.75980111E+00 -2.16979170E-01  7.75861747E+00
  19   19   19     F    9   --   9.69504900E+01  9.81914338E+00  8.45651536E-01  7.73101635E+00
  20   20   20     F    9   --   1.05159580E+02  9.75212829E+00 -3.13131135E-01  7.75742611E+00
  21   21   21     F    9   --   9.77066436E+01  9.74575733E+00  9.01184134E-02  7.79677534E+00
  22   22   22     Ca   20  --   7.64303850E+01  1.93767846E+01 -3.95777362E+00  8.31228397E+00
  23   23   23     Ca   20  --   8.33524507E+01  1.78446631E+01  1.70371074E-01  8.27974869E+00
  24   24   24     Ca   20  --   8.42475047E+01  1.79137980E+01  1.09439757E+00  8.28891191E+00
  25   25   25     Cr   24  --   5.02884486E+01  2.12223809E+01 -5.71760242E-01  1.19259394E+01
  26   26   26     Cr   24  --   4.30183686E+01  2.23358210E+01 -3.30323452E-02  1.17069337E+01
  27   27   27     Ga   31  --   4.54088986E+01  2.75374259E+01 -2.63077912E-01  1.08151738E+01
  28   28   28     Ga   31  --   4.56715533E+01  2.77115438E+01 -2.79381465E-01  1.08163366E+01
  29    --   --    ??   --  --   5.46226461E-01  4.37209713E-04 -1.01308366E-01  4.29723741E-04
  30    --   --    ??   --  --   8.49907864E-02  5.92992973E-05  2.29907806E-02  5.92640324E-05
------------------------------------------------------------------------------------------------
  Sum                            2.53799839E+03  3.53728332E+02 -8.65758853E-13  2.28000001E+02
```

critic2 took 3.9 s, reading the grids included, with 16 threads (Intel(R) Xeon(R) Processor @ 2.80GHz).

Then they were found with those settings in the hybrid HSE06, with no U.

```
       N       E                     dE             d eps       ncg     rms          rms(c)
DAV:   1    -0.219071787828E+03   -0.21907E+03   -0.23892E+00  3520   0.199E+01    0.209E+00
DAV:   2    -0.219129034719E+03   -0.57247E-01   -0.55824E-01  3548   0.909E+00    0.213E+00
DAV:   3    -0.219135597222E+03   -0.65625E-02   -0.10201E-01  3848   0.286E+00    0.189E+00
DAV:   4    -0.219135966167E+03   -0.36895E-03   -0.16901E-02  2992   0.138E+00    0.148E+00
DAV:   5    -0.219135618437E+03    0.34773E-03   -0.40516E-03  2300   0.818E-01    0.116E+00
DAV:   6    -0.219135202746E+03    0.41569E-03   -0.86271E-04  1372   0.509E-01    0.881E-01
DAV:   7    -0.219135005994E+03    0.19675E-03   -0.71206E-04  1200   0.382E-01    0.660E-01
DAV:   8    -0.219134921023E+03    0.84971E-04   -0.70048E-04  1200   0.384E-01    0.495E-01
DAV:   9    -0.219134902120E+03    0.18903E-04   -0.56160E-04  1156   0.358E-01    0.371E-01
DAV:  10    -0.219134910813E+03   -0.86928E-05   -0.51244E-04  1108   0.359E-01    0.278E-01
DAV:  11    -0.219134936611E+03   -0.25798E-04   -0.46753E-04  1092   0.323E-01    0.208E-01
DAV:  12    -0.219134966662E+03   -0.30051E-04   -0.40166E-04  1088   0.316E-01    0.157E-01
DAV:  13    -0.219134995083E+03   -0.28421E-04   -0.33012E-04  1052   0.282E-01    0.119E-01
DAV:  14    -0.219135021066E+03   -0.25983E-04   -0.27850E-04  1028   0.264E-01
   1 F= -.21913502E+03 E0= -.21913502E+03  d E =-.936489E-30  mag=     6.0000
```

```
* Integrated atomic properties
# Integrable properties 1 to 4
# Id   cp   ncp   Name  Z   mult     Volume            Pop             Lap          electrons
  1    1    1      O    8   --   1.11274993E+02  7.99903257E+00  1.30643920E-01  6.03875033E+00
  2    2    2      O    8   --   1.09754952E+02  7.93868808E+00  5.68435495E-01  5.96324667E+00
  3    3    3      O    8   --   1.04268466E+02  8.47766466E+00  1.39139182E-01  6.45378737E+00
  4    4    4      F    9   --   1.07466550E+02  9.61865076E+00 -1.35711120E-01  7.63696943E+00
  5    5    5      F    9   --   9.21379469E+01  9.80138507E+00 -7.13330625E-01  7.78375789E+00
  6    6    6      F    9   --   9.74418622E+01  9.78164039E+00 -1.32726505E-01  7.79992313E+00
  7    7    7      F    9   --   9.16839691E+01  9.72356841E+00 -1.22689693E+00  7.71441358E+00
  8    8    8      F    9   --   9.05672741E+01  9.68633701E+00  1.98247367E-01  7.73947932E+00
  9    9    9      F    9   --   8.42335699E+01  9.69829945E+00  3.50179689E+00  7.74373508E+00
  10   10   10     F    9   --   9.34482374E+01  9.80535331E+00  6.10019892E-01  7.78534811E+00
  11   11   11     F    9   --   9.28169689E+01  9.74777340E+00  2.46113810E-01  7.80109630E+00
  12   12   12     F    9   --   1.04087655E+02  9.65732714E+00 -9.25788959E-01  7.65723874E+00
  13   13   13     F    9   --   9.52103887E+01  9.75346118E+00 -4.38963172E-02  7.74993377E+00
  14   14   14     F    9   --   1.04694799E+02  9.82591893E+00 -9.87095087E-02  7.73521299E+00
  15   15   15     F    9   --   9.70630917E+01  9.82767927E+00  8.14062138E-01  7.76465596E+00
  16   16   16     F    9   --   9.78092603E+01  9.70926650E+00  2.52918921E-01  7.76261966E+00
  17   17   17     F    9   --   1.14848992E+02  9.74128942E+00  1.85999943E-01  7.76440396E+00
  18   18   18     F    9   --   1.21707589E+02  9.76783104E+00 -2.33101076E-01  7.76660730E+00
  19   19   19     F    9   --   9.69908802E+01  9.82542174E+00  8.58627466E-01  7.73704635E+00
  20   20   20     F    9   --   1.05310206E+02  9.76097348E+00 -3.40528807E-01  7.76594572E+00
  21   21   21     F    9   --   9.77144249E+01  9.75655928E+00  8.27738931E-02  7.80682002E+00
  22   22   22     Ca   20  --   7.61374156E+01  1.93572830E+01 -3.81671590E+00  8.29345090E+00
  23   23   23     Ca   20  --   8.31075841E+01  1.78275087E+01  2.00424842E-01  8.26355942E+00
  24   24   24     Ca   20  --   8.39880084E+01  1.78963300E+01  1.15055334E+00  8.27207481E+00
  25   25   25     Cr   24  --   5.03791865E+01  2.12149113E+01 -5.82569912E-01  1.19202413E+01
  26   26   26     Cr   24  --   4.31124964E+01  2.23194447E+01  1.47300799E-02  1.16877537E+01
  27   27   27     Ga   31  --   4.48799712E+01  2.75171799E+01 -2.76537221E-01  1.07952091E+01
  28   28   28     Ga   31  --   4.51173725E+01  2.76910943E+01 -2.97166362E-01  1.07961630E+01
  29    --   --    ??   --  --   1.93483202E-01  1.48314147E-04 -2.96379667E-02  1.48404238E-04
  30    --   --    ??   --  --   5.50793269E-01  4.05904950E-04 -1.01169968E-01  4.08485264E-04
------------------------------------------------------------------------------------------------
  Sum                            2.53799839E+03  3.53728427E+02 -2.09350592E-12  2.28000001E+02
```

The error bar is the root of the sum of the squares of the two changes in each element's mean. It covers the settings and the choice between these two functionals, and not the choice of how to divide space.

| Element | First run (e) | Lighter settings (e) | HSE06 (e) | ± |
| --- | --- | --- | --- | --- |
| Ca | +1.706 | +1.706 | +1.724 | 0.017 |
| Cr | +2.191 | +2.184 | +2.196 | 0.014 |
| Ga | +2.187 | +2.184 | +2.204 | 0.020 |
| O | -0.158 | -0.156 | -0.152 | 0.004 |
| F | -0.745 | -0.744 | -0.751 | 0.007 |

Hirshfeld's rule divides space otherwise. It shares the density at each point among the atoms in proportion to their free, neutral densities, and usually gives smaller charges. Here it was applied to the smooth valence density of the first run.

```
* Integrated atomic properties
# Integrable properties 1 to 4
# Id   cp   ncp   Name  Z   mult     Volume            Pop             Lap          electrons
  1    1    1      O    8   --   9.01969064E+01  7.93853778E+00 -4.16152220E-01  5.93761090E+00
  2    2    2      O    8   --   9.65909735E+01  7.90875343E+00 -2.25386197E-01  5.91770992E+00
  3    3    3      O    8   --   8.11196212E+01  8.11343330E+00 -7.29822418E-01  6.12314705E+00
  4    4    4      F    9   --   7.16826448E+01  9.16037155E+00 -1.84750193E+00  7.18353050E+00
  5    5    5      F    9   --   5.98943376E+01  9.23158901E+00 -2.25234109E+00  7.23649927E+00
  6    6    6      F    9   --   6.07431500E+01  9.24227979E+00 -2.37118251E+00  7.20778860E+00
  7    7    7      F    9   --   6.05304361E+01  9.18315175E+00 -2.16595452E+00  7.19355687E+00
  8    8    8      F    9   --   6.13778200E+01  9.20611304E+00 -2.11978668E+00  7.19662744E+00
  9    9    9      F    9   --   5.70117199E+01  9.20512221E+00 -2.29275146E+00  7.18125885E+00
  10   10   10     F    9   --   6.19858456E+01  9.27903636E+00 -2.27778435E+00  7.20719332E+00
  11   11   11     F    9   --   5.90499805E+01  9.23999461E+00 -2.37155212E+00  7.21021453E+00
  12   12   12     F    9   --   7.11709915E+01  9.18667372E+00 -1.80622086E+00  7.21072159E+00
  13   13   13     F    9   --   6.26665302E+01  9.17317569E+00 -2.21712200E+00  7.17194924E+00
  14   14   14     F    9   --   6.92617555E+01  9.24270544E+00 -1.93154505E+00  7.25748131E+00
  15   15   15     F    9   --   6.07204208E+01  9.21602645E+00 -2.23387863E+00  7.22418074E+00
  16   16   16     F    9   --   6.38409505E+01  9.18037734E+00 -2.24907227E+00  7.19329014E+00
  17   17   17     F    9   --   7.24820030E+01  9.21833797E+00 -1.98336916E+00  7.24016279E+00
  18   18   18     F    9   --   7.27446489E+01  9.21107113E+00 -2.04914952E+00  7.23317982E+00
  19   19   19     F    9   --   6.28867557E+01  9.17623210E+00 -2.11184461E+00  7.19871873E+00
  20   20   20     F    9   --   6.70516965E+01  9.20310161E+00 -2.11105452E+00  7.21730399E+00
  21   21   21     F    9   --   6.22097788E+01  9.23551431E+00 -2.20154289E+00  7.26458951E+00
  22   22   22     Ca   20  --   1.80476938E+02  1.95617937E+01  6.09518281E+00  9.67394621E+00
  23   23   23     Ca   20  --   2.10685695E+02  1.97234283E+01  5.80087895E+00  9.57787738E+00
  24   24   24     Ca   20  --   2.10540880E+02  1.94150361E+01  5.78924385E+00  9.58996955E+00
  25   25   25     Cr   24  --   1.25613688E+02  2.31036181E+01  5.31688568E+00  1.32995446E+01
  26   26   26     Cr   24  --   1.26691025E+02  2.29279161E+01  5.10773932E+00  1.31859886E+01
  27   27   27     Ga   31  --   1.25543695E+02  2.93464343E+01  5.92529414E+00  1.24312495E+01
  28   28   28     Ga   31  --   1.33227500E+02  2.95279299E+01  5.92979027E+00  1.24347090E+01
------------------------------------------------------------------------------------------------
  Sum                            2.53799839E+03  3.53357755E+02  1.63344893E-11  2.28000000E+02
```

critic2 took 14.9 s, reading the grids included, with 16 threads (AMD EPYC).

| Element | Valence | Mean N | Hirshfeld charge (e) | Bader charge (e) |
| --- | --- | --- | --- | --- |
| Ca | 10 | 9.614 | +0.386 | +1.706 |
| Cr | 14 | 13.243 | +0.757 | +2.191 |
| Ga | 13 | 12.433 | +0.567 | +2.187 |
| O | 6 | 5.993 | +0.007 | -0.158 |
| F | 7 | 7.213 | -0.213 | -0.745 |

The nominal charges are oxidation states that were assumed with the composition, and not calculated, so they need not be this structure's. Against them the mean Bader charges are Ca +1.71 for +2 (85%), Cr +2.19 for +6 (37%), Ga +2.19 for +3 (73%), O -0.16 for -2 (8%) and F -0.74 for -1 (74%).

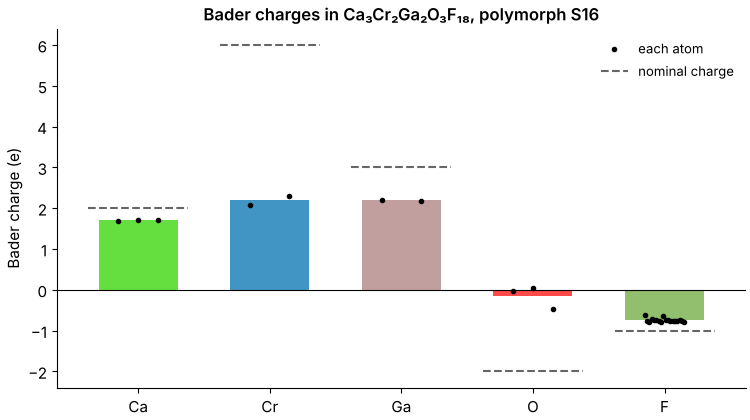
The Bader charge of each atom (dots) and each element's mean (bars), with the assumed nominal charges (dashed).

Neighbours are pairs with no third atom in the sphere that they span, and within 1.2 times either atom's nearest distance, with each distance scaled by the two covalent radii. A contact with under a fifth of the density of the densest one between the same elements is left out, as is one whose line dips twice. Along each pair's straight line the density of all electrons was interpolated, and its least value found. That lies close to the bond critical point of an unbent bond. It is low where closed shells touch, and higher where electrons are shared. Its place divides the distance into two radii.

| Pair | Distance (Å) | In the cell | Least density (e/Å³) | First radius (Å) | Second radius (Å) |
| --- | --- | --- | --- | --- | --- |
| O1–O2 | 1.207 | 1 | 3.751 | 0.60 | 0.60 |
| Cr2–O3 | 1.532 | 1 | 2.210 | 0.80 | 0.74 |
| Cr2–F1 | 1.785 | 1 | 0.962 | 0.89 | 0.89 |
| Cr2–F9 | 1.808 | 1 | 0.902 | 0.90 | 0.90 |
| Cr2–F4 | 1.844 | 1 | 0.799 | 0.92 | 0.92 |
| Cr1–F11 | 1.855 | 1 | 0.730 | 0.91 | 0.95 |
| Cr1–F12 | 1.879 | 1 | 0.665 | 0.92 | 0.96 |
| Cr1–F16 | 1.909 | 1 | 0.619 | 0.94 | 0.97 |
| Cr1–F5 | 1.925 | 1 | 0.560 | 0.94 | 0.98 |
| Cr1–F2 | 1.930 | 1 | 0.582 | 0.95 | 0.98 |
| Cr1–F13 | 1.952 | 1 | 0.546 | 0.96 | 1.00 |
| Cr2–F6 | 1.957 | 1 | 0.564 | 0.96 | 1.00 |
| Cr2–F18 | 2.084 | 1 | 0.426 | 1.02 | 1.06 |
| Ga2–F17 | 1.819 | 1 | 0.781 | 0.87 | 0.95 |
| Ga2–F15 | 1.829 | 1 | 0.767 | 0.90 | 0.93 |
| Ga1–F14 | 1.842 | 1 | 0.752 | 0.90 | 0.94 |
| Ga1–F5 | 1.876 | 1 | 0.668 | 0.92 | 0.96 |
| Ga1–F7 | 1.891 | 1 | 0.660 | 0.93 | 0.96 |
| Ga2–F10 | 1.899 | 1 | 0.619 | 0.93 | 0.97 |
| Ga1–F10 | 1.904 | 1 | 0.617 | 0.93 | 0.97 |
| Ga1–F3 | 1.923 | 1 | 0.598 | 0.94 | 0.98 |
| Ga2–F8 | 1.937 | 1 | 0.579 | 0.93 | 1.01 |
| Ga2–F16 | 1.973 | 1 | 0.530 | 0.95 | 1.03 |
| Ga1–F6 | 2.009 | 1 | 0.467 | 0.98 | 1.02 |
| Ga2–F13 | 2.011 | 1 | 0.483 | 0.97 | 1.05 |
| Ca3–F17 | 2.191 | 1 | 0.326 | 1.12 | 1.07 |
| Ca1–F11 | 2.207 | 1 | 0.328 | 1.13 | 1.08 |
| Ca2–F15 | 2.225 | 1 | 0.302 | 1.13 | 1.09 |
| Ca3–F18 | 2.243 | 1 | 0.295 | 1.14 | 1.10 |
| Ca3–F14 | 2.268 | 1 | 0.281 | 1.16 | 1.11 |
| Ca1–F9 | 2.269 | 1 | 0.278 | 1.16 | 1.11 |
| Ca1–F7 | 2.293 | 1 | 0.260 | 1.17 | 1.12 |
| Ca2–F2 | 2.294 | 1 | 0.254 | 1.17 | 1.12 |
| Ca1–F8 | 2.299 | 1 | 0.257 | 1.17 | 1.13 |
| Ca2–F3 | 2.310 | 1 | 0.241 | 1.18 | 1.13 |
| Ca2–F4 | 2.327 | 1 | 0.234 | 1.19 | 1.14 |
| Ca2–F12 | 2.328 | 1 | 0.228 | 1.19 | 1.14 |
| Ca3–F12 | 2.330 | 1 | 0.235 | 1.19 | 1.14 |
| Ca1–F3 | 2.337 | 1 | 0.232 | 1.19 | 1.15 |
| Ca2–F8 | 2.385 | 1 | 0.199 | 1.22 | 1.17 |
| Ca1–F18 | 2.409 | 1 | 0.197 | 1.23 | 1.18 |
| Ca1–F6 | 2.417 | 1 | 0.182 | 1.23 | 1.18 |
| Ca3–F2 | 2.424 | 1 | 0.184 | 1.24 | 1.19 |
| Ca2–F1 | 2.426 | 1 | 0.181 | 1.24 | 1.19 |
| Ca3–F7 | 2.469 | 1 | 0.165 | 1.23 | 1.23 |
| Ca3–F4 | 2.474 | 1 | 0.153 | 1.26 | 1.21 |
| Ca1–F13 | 2.565 | 1 | 0.127 | 1.28 | 1.28 |

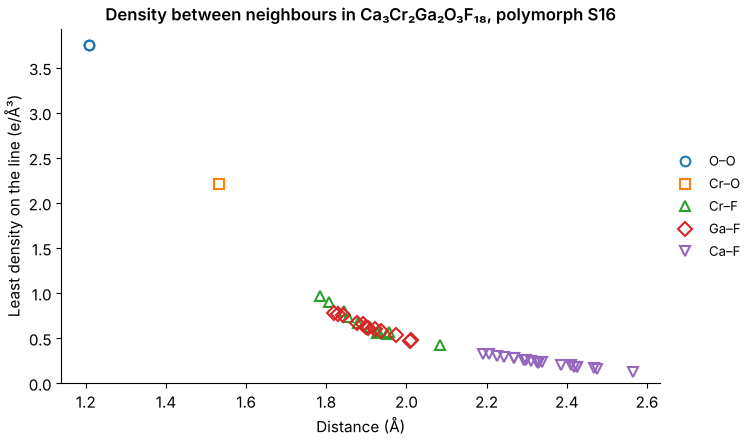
The least electron density on the straight line between each pair of neighbours, against their distance.

This is the density in e/Å³ along the densest contact of each pair of elements, against the share of the way from the first atom to the second.

| Share | O–O, 1.21 Å | Cr–O, 1.53 Å | Cr–F, 1.78 Å | Ga–F, 1.82 Å | Ca–F, 2.21 Å |
| --- | --- | --- | --- | --- | --- |
| 0.15 | 15.3 | 30.7 | 20 | 54.4 | 8.38 |
| 0.20 | 7.24 | 16.4 | 13.8 | 26.6 | 5.46 |
| 0.25 | 5.62 | 12.5 | 9.05 | 11.4 | 3.83 |
| 0.30 | 4.94 | 8.56 | 5.15 | 4.81 | 2.31 |
| 0.35 | 4.43 | 5.5 | 2.82 | 2.21 | 1.28 |
| 0.40 | 4.06 | 3.6 | 1.63 | 1.2 | 0.702 |
| 0.45 | 3.83 | 2.61 | 1.11 | 0.839 | 0.423 |
| 0.50 | 3.75 | 2.24 | 0.962 | 0.789 | 0.33 |
| 0.55 | 3.83 | 2.27 | 1.07 | 0.929 | 0.365 |
| 0.60 | 4.05 | 2.61 | 1.42 | 1.27 | 0.522 |
| 0.65 | 4.42 | 3.23 | 2.04 | 1.88 | 0.86 |
| 0.70 | 4.93 | 4.13 | 3.07 | 2.87 | 1.52 |
| 0.75 | 5.6 | 5.3 | 4.7 | 4.48 | 2.73 |
| 0.80 | 7.22 | 6.68 | 7.1 | 6.9 | 4.91 |
| 0.85 | 15.3 | 9.42 | 10.2 | 10.1 | 8.43 |

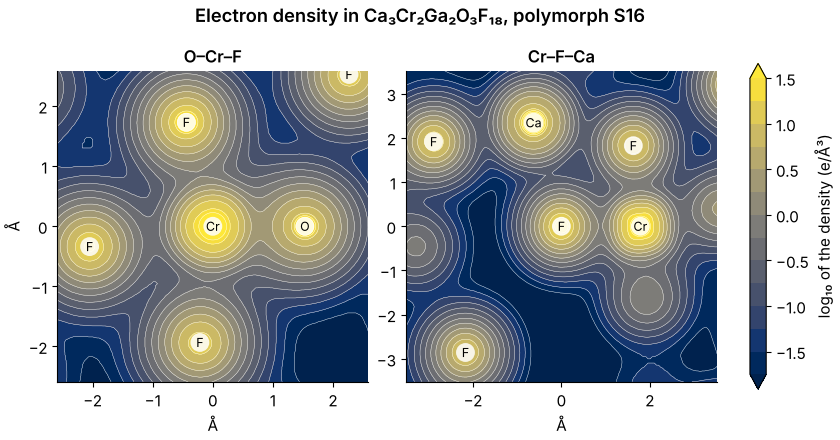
The density of all electrons in planes through O–Cr–F and Cr–F–Ca, with contours a quarter of a decade apart. Atoms within 0.35 Å of a plane are labelled.

The electron localisation function, ELF, is near 1 where electrons pair, 0.5 in a uniform gas, and near 0 between closed shells. It was found from the smooth valence orbitals, as the mean of the two spins', on a grid of 42×48×54 points, so it is only qualitative near a nucleus, and means nothing inside the cores. These are its values along the same lines.

| Share | O–O | Cr–O | Cr–F | Ga–F | Ca–F |
| --- | --- | --- | --- | --- | --- |
| 0.25 | 0.48 | 0.68 | 0.69 | 0.04 | 0.86 |
| 0.30 | 0.59 | 0.66 | 0.64 | 0.09 | 0.85 |
| 0.35 | 0.69 | 0.57 | 0.48 | 0.14 | 0.75 |
| 0.40 | 0.76 | 0.44 | 0.29 | 0.16 | 0.46 |
| 0.45 | 0.80 | 0.35 | 0.17 | 0.15 | 0.16 |
| 0.50 | 0.82 | 0.35 | 0.20 | 0.21 | 0.07 |
| 0.55 | 0.80 | 0.48 | 0.39 | 0.43 | 0.15 |
| 0.60 | 0.76 | 0.65 | 0.64 | 0.67 | 0.42 |
| 0.65 | 0.68 | 0.75 | 0.78 | 0.79 | 0.71 |
| 0.70 | 0.59 | 0.77 | 0.80 | 0.81 | 0.82 |
| 0.75 | 0.48 | 0.72 | 0.77 | 0.79 | 0.84 |

| Pair | Mean ELF where the density is least |
| --- | --- |
| O–O | 0.82 |
| Cr–O | 0.39 |
| Cr–F | 0.13 |
| Ga–F | 0.16 |
| Ca–F | 0.05 |

Its maxima above 0.6 that lie over 0.45 Å from every nucleus mark bonding pairs, lone pairs, or the closed outer shell of an anion or a cation. One this close to a heavy atom can lie inside its core. In a void with almost no density the function is unreliable. Those over 0.5 Å beyond the nearest atom's covalent radius aren't listed. This is the highest beside each site.

| Nearest site | ELF | Fractional position | Distance (Å) | Next nearest | Its distance (Å) |
| --- | --- | --- | --- | --- | --- |
| O2 | 0.90 | 0.381 0.771 0.519 | 0.62 | O1 | 1.64 |
| O1 | 0.90 | 0.214 0.750 0.685 | 0.60 | O2 | 1.63 |
| O3 | 0.90 | 0.000 0.542 0.481 | 0.63 | Cr2 | 2.15 |
| Ca3 | 0.88 | 0.024 0.979 0.389 | 0.62 | F14 | 2.07 |
| Ca2 | 0.88 | 0.429 0.979 0.167 | 0.60 | F4 | 1.92 |
| Ca1 | 0.87 | 0.595 0.375 0.778 | 0.62 | F13 | 1.96 |
| F10 | 0.86 | 0.167 0.354 0.944 | 0.56 | Ga1 | 2.08 |
| F16 | 0.86 | 0.786 0.542 0.185 | 0.57 | Cr1 | 2.19 |
| F1 | 0.86 | 0.452 0.375 0.259 | 0.57 | Cr2 | 2.06 |
| F5 | 0.86 | 0.690 0.917 0.815 | 0.55 | Ga1 | 2.15 |
| F13 | 0.86 | 0.952 0.625 0.870 | 0.52 | Ga2 | 2.22 |
| F14 | 0.86 | 0.810 0.854 0.574 | 0.54 | Ga1 | 2.09 |
| F15 | 0.86 | 0.333 0.667 0.167 | 0.55 | Ga2 | 2.12 |
| F11 | 0.86 | 0.452 0.604 0.907 | 0.57 | Cr1 | 2.11 |
| F9 | 0.86 | 0.595 0.562 0.537 | 0.52 | Cr2 | 2.11 |
| F4 | 0.86 | 0.667 0.042 0.407 | 0.55 | Cr2 | 2.10 |
| F6 | 0.85 | 0.714 0.250 0.704 | 0.55 | Ca1 | 1.90 |
| F7 | 0.85 | 0.167 0.375 0.648 | 0.59 | Ga1 | 2.19 |
| F17 | 0.85 | 0.143 0.375 0.296 | 0.55 | Ga2 | 2.09 |
| F2 | 0.85 | 0.095 0.042 0.130 | 0.54 | Cr1 | 2.17 |
| F18 | 0.85 | 0.357 0.042 0.481 | 0.55 | Ca3 | 2.36 |
| F12 | 0.85 | 0.619 0.854 0.148 | 0.57 | Ca2 | 2.03 |
| F8 | 0.85 | 0.690 0.167 0.981 | 0.56 | Ga2 | 2.20 |
| F3 | 0.85 | 0.238 0.021 0.815 | 0.54 | Ga1 | 2.12 |
| Cr1 | 0.79 | 0.833 0.792 0.074 | 0.51 | F12 | 1.59 |
| Cr2 | 0.78 | 0.595 0.271 0.444 | 0.47 | F18 | 1.65 |

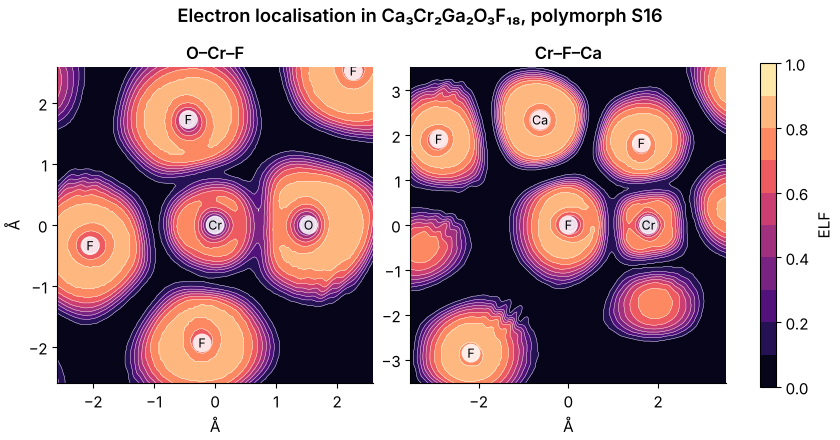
The electron localisation function of the valence electrons in planes through O–Cr–F and Cr–F–Ca. Atoms within 0.35 Å of a plane are labelled, and values inside their cores mean nothing. Any specks or ragged edges where the density is low are numerical noise.

VASP averages an electron's electrostatic energy in the smooth density over a small sphere round each nucleus. Between atoms of one element, a lower energy tends to bind the core electrons more tightly. It isn't a core level, which also feels exchange and correlation, and the true shape of the atom's own shells inside its sphere. So calculated core levels can split by more or less. These are VASP's values in eV, with the atoms in order of atomic number.

```
 average (electrostatic) potential at core
       1-124.5333       2-124.5291       3-124.1468       4-120.4936       5-119.9736
       6-120.3195       7-120.7416       8-120.6984       9-121.1433      10-120.0474
      11-120.1559      12-120.2270      13-120.4658      14-119.5032      15-120.1948
      16-120.5704      17-119.4928      18-119.5219      19-120.3227      20-119.8052
      21-119.5788      22-100.2279      23-100.4878      24-100.3498      25-101.8925
      26-104.8847      27-118.7736      28-118.5241
```

| Site | Energy at the core (eV) | Below the element's mean (eV) | Madelung potential of the Bader charges (V) | Of the nominal charges (V) |
| --- | --- | --- | --- | --- |
| Ca1 | -100.228 | -0.13 | -14.86 | -18.33 |
| Ca2 | -100.488 | +0.13 | -15.63 | -15.54 |
| Ca3 | -100.350 | -0.01 | -15.58 | -18.16 |
| Cr1 | -101.892 | -1.50 | -20.92 | -43.58 |
| Cr2 | -104.885 | +1.50 | -23.18 | -55.42 |
| Ga1 | -118.774 | +0.12 | -22.21 | -30.81 |
| Ga2 | -118.524 | -0.12 | -22.36 | -26.06 |
| O1 | -124.533 | +0.13 | -2.06 | -9.87 |
| O2 | -124.529 | +0.13 | -3.64 | -10.93 |
| O3 | -124.147 | -0.26 | +7.96 | +25.63 |
| F1 | -120.494 | +0.31 | +8.22 | +21.22 |
| F2 | -119.974 | -0.21 | +10.39 | +24.23 |
| F3 | -120.320 | +0.14 | +10.89 | +12.45 |
| F4 | -120.742 | +0.56 | +10.06 | +19.42 |
| F5 | -120.698 | +0.52 | +10.42 | +19.91 |
| F6 | -121.143 | +0.96 | +11.20 | +17.82 |
| F7 | -120.047 | -0.13 | +10.13 | +8.28 |
| F8 | -120.156 | -0.02 | +10.90 | +17.04 |
| F9 | -120.227 | +0.05 | +8.27 | +14.57 |
| F10 | -120.466 | +0.28 | +10.29 | +16.20 |
| F11 | -119.503 | -0.68 | +8.69 | +19.14 |
| F12 | -120.195 | +0.01 | +9.93 | +23.67 |
| F13 | -120.570 | +0.39 | +10.97 | +23.60 |
| F14 | -119.493 | -0.69 | +9.00 | +7.76 |
| F15 | -119.522 | -0.66 | +9.10 | +14.41 |
| F16 | -120.323 | +0.14 | +10.09 | +23.88 |
| F17 | -119.805 | -0.38 | +9.43 | +13.00 |
| F18 | -119.579 | -0.60 | +9.92 | +12.67 |

The Madelung potentials are Ewald sums over point charges at the other nuclei. A higher one binds electrons more tightly, but it leaves out the atom's own charge and the shapes of its neighbours, so it need not follow small shifts. Their energy, E = ½ Σ qV, is -7.32 eV per atom with the Bader charges and -21.21 with the nominal ones.

## Thermal expansion and heat capacity of polymorph S16

The phonons here are calculated in the learned interatomic potential that was used for the structure search.

A harmonic crystal doesn't expand. A real one does because its frequencies change with strain, so that straining it can lower the phonons' free energy at the cost of some elastic energy. Two routes are taken. The first expands to first order about the static structure, which gives every direction. The second finds the least of the free energy over several volumes, which also gives the bulk modulus against temperature, but it keeps the static shape of the cell at each volume. Neither includes the change of frequency that the phonons' own amplitudes bring.

### Polymorph S16

The structure (P1, 28 atoms) was taken from DFT and relaxed again in the learned potential, since phonons need a structure at rest in the forces that are used. Its volume went from 13.432 to 13.630 Å³ per atom, a change of 1.5%, and the furthest that an atom moved within the cell was 0.092 Å. The conventional cell is then a = 6.931, b = 7.308 and c = 8.658 Å, with α = 90.4°, β = 106.0° and γ = 114.0°.

The force constants come from moving each of the 28 atoms of the primitive cell by ±0.02 Å along three axes, in a supercell of 3024 atoms whose shortest repeat is 36.7 Å. On a mesh of 10×8×8 wave vectors, which avoids Γ, the frequencies reach 47.85 THz and average 9.44 THz. The lowest is 0.22 THz, so none is imaginary.

The mesh's modes are spread as follows, per atom of the crystal. Each mode is divided among the elements by their shares of its kinetic energy.

| Frequency (THz) | All | O | F | Ca | Cr | Ga |
| --- | --- | --- | --- | --- | --- | --- |
| 0.00 to 1.60 | 0.0773 | 0.0299 | 0.0236 | 0.0073 | 0.0072 | 0.0093 |
| 1.60 to 3.19 | 0.3163 | 0.0999 | 0.1198 | 0.0323 | 0.0301 | 0.0342 |
| 3.19 to 4.79 | 0.3762 | 0.0721 | 0.2075 | 0.0483 | 0.0196 | 0.0287 |
| 4.79 to 6.38 | 0.3700 | 0.0112 | 0.2428 | 0.0688 | 0.0190 | 0.0282 |
| 6.38 to 7.98 | 0.3166 | 0.0112 | 0.2116 | 0.0593 | 0.0123 | 0.0222 |
| 7.98 to 9.57 | 0.3083 | 0.0134 | 0.2049 | 0.0512 | 0.0128 | 0.0259 |
| 9.57 to 11.17 | 0.3386 | 0.0127 | 0.2581 | 0.0315 | 0.0161 | 0.0202 |
| 11.17 to 12.76 | 0.2177 | 0.0073 | 0.1718 | 0.0175 | 0.0138 | 0.0074 |
| 12.76 to 14.36 | 0.1433 | 0.0002 | 0.1269 | 0.0018 | 0.0041 | 0.0103 |
| 14.36 to 15.95 | 0.0713 | 0.0000 | 0.0607 | 0.0007 | 0.0050 | 0.0049 |
| 15.95 to 17.55 | 0.1787 | 0.0003 | 0.1399 | 0.0009 | 0.0211 | 0.0165 |
| 17.55 to 19.14 | 0.1416 | 0.0002 | 0.1125 | 0.0011 | 0.0228 | 0.0050 |
| 19.14 to 20.74 | 0.0725 | 0.0003 | 0.0484 | 0.0007 | 0.0217 | 0.0015 |
| 30.31 to 31.90 | 0.0357 | 0.0269 | 0.0001 | 0.0000 | 0.0087 | 0.0000 |
| 46.26 to 47.85 | 0.0357 | 0.0357 | 0.0000 | 0.0000 | 0.0000 | 0.0000 |

#### Heat capacity and entropy

With x = hν/kT, a mode adds k·x²eˣ/(eˣ − 1)² to the heat capacity, k[x/(eˣ − 1) − ln(1 − e⁻ˣ)] to the entropy, and hν/2 + kT ln(1 − e⁻ˣ) to the free energy. These are averaged over the mesh, and given per atom. The mean square frequency is 136.68 THz², which corresponds to a Debye temperature of (h/k)·√(5⟨ν²⟩/3) = 724 K.

| T (K) | Free energy (meV) | Energy (meV) | Entropy (k) | Cv (k) | Cv (J/(g K)) |
| --- | --- | --- | --- | --- | --- |
| 0 | 58.53 | 58.53 | 0.0000 | 0.0000 | 0.0000 |
| 30 | 58.48 | 58.68 | 0.0779 | 0.1919 | 0.0593 |
| 40 | 58.38 | 58.91 | 0.1516 | 0.3294 | 0.1017 |
| 50 | 58.21 | 59.25 | 0.2407 | 0.4746 | 0.1466 |
| 75 | 57.42 | 60.67 | 0.5019 | 0.8348 | 0.2579 |
| 100 | 56.04 | 62.82 | 0.7879 | 1.1625 | 0.3591 |
| 125 | 54.02 | 65.64 | 1.0785 | 1.4446 | 0.4462 |
| 150 | 51.39 | 69.02 | 1.3634 | 1.6806 | 0.5191 |
| 200 | 44.35 | 77.07 | 1.8987 | 2.0350 | 0.6286 |
| 250 | 35.11 | 86.39 | 2.3802 | 2.2740 | 0.7024 |
| 300 | 23.91 | 96.56 | 2.8102 | 2.4378 | 0.7531 |
| 350 | 10.96 | 107.33 | 3.1952 | 2.5533 | 0.7887 |
| 400 | −3.57 | 118.52 | 3.5419 | 2.6372 | 0.8147 |
| 450 | −19.52 | 130.02 | 3.8563 | 2.6999 | 0.8340 |
| 500 | −36.76 | 141.76 | 4.1433 | 2.7479 | 0.8488 |
| 600 | −74.71 | 165.75 | 4.6508 | 2.8152 | 0.8696 |
| 700 | −116.72 | 190.21 | 5.0882 | 2.8591 | 0.8832 |
| 800 | −162.25 | 214.99 | 5.4721 | 2.8892 | 0.8925 |
| 900 | −210.90 | 239.98 | 5.8137 | 2.9108 | 0.8992 |
| 1000 | −262.35 | 265.14 | 6.1213 | 2.9267 | 0.9041 |

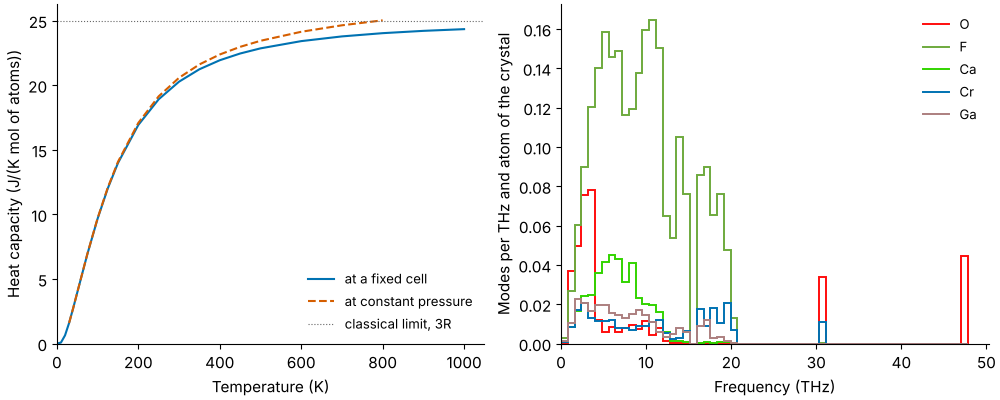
The lattice's heat capacity in S16 (left), and the density of the phonons from which it comes, divided among the elements by their shares of each mode's kinetic energy (right). The curve at constant pressure ends before the strain from warming passes 1.7% in the mean or 3% in one direction.

#### Stiffness

The cell was strained by ±0.6% in each of the six Voigt directions, with shears as engineering strains, and its atoms were relaxed each time. x, y and z are the Cartesian axes in which the conventional cell's unit vectors are a = (1.000, 0.000, 0.000), b = (−0.406, 0.914, 0.000), c = (−0.276, −0.130, 0.952). Stresses are in GPa, and positive in tension.

| Strain | xx | yy | zz | yz | xz | xy | Energy (meV/atom) | Largest shift (Å) |
| --- | --- | --- | --- | --- | --- | --- | --- | --- |
| +xx | 0.488 | 0.121 | 0.152 | 0.024 | −0.014 | 0.011 | 0.126 | 0.014 |
| −xx | −0.512 | −0.128 | −0.159 | −0.028 | 0.013 | −0.011 | 0.130 | 0.014 |
| +yy | 0.122 | 0.331 | 0.185 | −0.025 | −0.037 | 0.008 | 0.087 | 0.018 |
| −yy | −0.127 | −0.339 | −0.192 | 0.026 | 0.039 | −0.012 | 0.088 | 0.018 |
| +zz | 0.153 | 0.184 | 0.428 | −0.016 | −0.030 | 0.020 | 0.110 | 0.018 |
| −zz | −0.158 | −0.193 | −0.439 | 0.016 | 0.030 | −0.022 | 0.112 | 0.019 |
| +yz | 0.027 | −0.025 | −0.017 | 0.077 | 0.003 | 0.019 | 0.020 | 0.015 |
| −yz | −0.026 | 0.026 | 0.016 | −0.077 | −0.003 | −0.019 | 0.020 | 0.015 |
| +xz | −0.014 | −0.038 | −0.031 | 0.002 | 0.171 | 0.028 | 0.046 | 0.008 |
| −xz | 0.013 | 0.037 | 0.029 | −0.003 | −0.170 | −0.028 | 0.043 | 0.008 |
| +xy | 0.009 | 0.009 | 0.020 | 0.019 | 0.028 | 0.117 | 0.032 | 0.014 |
| −xy | −0.012 | −0.011 | −0.022 | −0.019 | −0.028 | −0.118 | 0.030 | 0.014 |

Each column of the stiffness is the difference between two such stresses over 0.012. So C₁₁ = (0.488 − (−0.512))/0.012 = 83.4 GPa. Making the matrix symmetric and giving it the relaxed structure's symmetry changes no entry by more than 0.1 GPa.

| C (GPa) | xx | yy | zz | yz | xz | xy |
| --- | --- | --- | --- | --- | --- | --- |
| xx | 83.4 | 20.7 | 26.0 | 4.4 | −2.2 | 1.8 |
| yy | 20.7 | 55.9 | 31.4 | −4.3 | −6.3 | 1.7 |
| zz | 26.0 | 31.4 | 72.2 | −2.7 | −5.0 | 3.5 |
| yz | 4.4 | −4.3 | −2.7 | 12.9 | 0.4 | 3.1 |
| xz | −2.2 | −6.3 | −5.0 | 0.4 | 28.5 | 4.7 |
| xy | 1.8 | 1.7 | 3.5 | 3.1 | 4.7 | 19.6 |

Its least eigenvalue is 10.4 GPa, so it resists every strain. Its inverse is the compliance S, and one over the sum of S's upper left nine entries is the static bulk modulus under even pressure, 38.2 GPa.

#### Grüneisen parameters

The force constants were calculated again in each of the twelve strained cells. A mode with eigenvector e and angular frequency ω then has γᵢ = −⟨e|∂D/∂εᵢ|e⟩/(2ω²) = −∂ln ω/∂εᵢ, where D is the dynamical matrix, and its volume parameter is the mean of γ along x, y and z. The optical modes at Γ are these. Modes within 0.005 THz share their mean. No separate long-range electric term is added to the phonons, so the splitting of longitudinal from transverse optical modes is missing at Γ and rough near it.

| Mode | THz | Mostly | γ xx | γ yy | γ zz | γ volume |
| --- | --- | --- | --- | --- | --- | --- |
| 4 | 1.55 | O 92% | 0.00 | 3.16 | 0.17 | 1.11 |
| 5 | 2.19 | O 58% | 2.62 | 2.63 | 2.11 | 2.45 |
| 6 | 2.29 | F 41% | 1.43 | 0.69 | 0.74 | 0.95 |
| 7 | 2.71 | F 47% | 0.72 | 0.57 | 1.13 | 0.80 |
| 8 | 2.73 | O 38% | 1.20 | 1.78 | 1.79 | 1.59 |
| 9 | 2.87 | F 49% | 2.06 | 1.74 | 1.32 | 1.71 |
| 10 | 2.94 | O 67% | 2.96 | 3.62 | 2.30 | 2.96 |
| 11 | 3.06 | F 57% | 1.26 | 0.29 | 0.43 | 0.66 |
| 12 | 3.30 | O 67% | 1.94 | 3.39 | 2.38 | 2.57 |
| 13 | 3.34 | O 80% | −0.49 | 2.90 | 1.33 | 1.25 |
| 14 | 3.48 | F 50% | 0.89 | 1.05 | 1.07 | 1.01 |
| 15 | 3.69 | F 65% | −0.07 | 0.96 | 1.48 | 0.79 |
| 16 | 3.76 | F 59% | 0.75 | 0.77 | 0.79 | 0.77 |
| 17 | 4.15 | F 57% | 1.23 | 0.53 | 0.65 | 0.80 |
| 18 | 4.25 | F 58% | 1.02 | 1.33 | 1.78 | 1.38 |
| 19 | 4.44 | F 61% | 0.55 | 0.39 | 0.57 | 0.50 |
| 20 | 4.45 | F 47% | 0.53 | 0.56 | 0.81 | 0.63 |
| 21 | 4.69 | F 67% | 0.25 | 0.51 | 1.27 | 0.68 |
| 22 | 4.71 | F 74% | 0.14 | 0.97 | 1.22 | 0.78 |
| 23 | 4.87 | F 68% | 1.01 | 0.13 | 0.50 | 0.55 |
| 24 | 5.14 | F 67% | 0.73 | 0.99 | 0.55 | 0.76 |
| 25 | 5.21 | F 76% | 0.14 | 0.58 | 0.77 | 0.49 |
| 26 | 5.48 | F 75% | 1.19 | 0.35 | 1.37 | 0.97 |
| 27 | 5.60 | F 79% | 0.45 | 0.53 | 0.79 | 0.59 |
| 28 | 5.68 | F 68% | 0.80 | 0.83 | 0.59 | 0.74 |
| 29 | 5.77 | F 63% | 1.65 | 0.66 | 1.24 | 1.18 |
| 30 | 5.79 | F 63% | 1.05 | 0.57 | 1.35 | 0.99 |
| 31 | 5.99 | F 57% | 0.87 | 0.87 | 1.88 | 1.21 |
| 32 | 6.25 | F 67% | 1.11 | 0.74 | 1.18 | 1.01 |
| 33 | 6.33 | F 64% | 0.85 | 1.06 | 1.87 | 1.26 |
| 34 | 6.47 | F 57% | 0.86 | 0.31 | 1.00 | 0.72 |
| 35 | 6.75 | F 74% | 0.58 | 0.55 | 0.73 | 0.62 |
| 36 | 6.93 | F 73% | 1.01 | 0.56 | 0.50 | 0.69 |
| 37 | 7.01 | F 68% | 0.91 | 0.28 | 0.71 | 0.63 |
| 38 | 7.41 | F 67% | 1.14 | 0.56 | 0.70 | 0.80 |
| 39 | 7.69 | F 64% | 1.36 | 0.39 | 0.42 | 0.72 |
| 40 | 7.78 | F 76% | 0.67 | 0.71 | 1.15 | 0.84 |
| 41 | 7.85 | F 58% | 1.58 | 0.38 | 0.65 | 0.87 |
| 42 | 8.09 | F 57% | 2.76 | 0.55 | 0.96 | 1.43 |
| 43 | 8.30 | F 48% | 1.19 | 1.24 | 1.30 | 1.25 |
| 44 | 8.47 | F 67% | 0.85 | 0.56 | 1.25 | 0.89 |
| 45 | 8.58 | F 63% | 0.51 | 0.68 | 0.70 | 0.63 |
| 46 | 8.86 | F 72% | 0.49 | 1.11 | 0.64 | 0.75 |
| 47 | 9.02 | F 73% | 0.29 | 0.37 | 0.63 | 0.43 |
| 48 | 9.13 | F 78% | 0.69 | 0.60 | 0.73 | 0.67 |
| 49 | 9.19 | F 65% | 1.06 | 0.47 | 0.96 | 0.83 |
| 50 | 9.59 | F 72% | 0.79 | 0.58 | 0.80 | 0.72 |
| 51 | 9.67 | F 71% | 0.74 | 0.70 | 0.77 | 0.74 |
| 52 | 9.79 | F 67% | 0.50 | 0.69 | 0.62 | 0.60 |
| 53 | 10.04 | F 71% | 0.38 | 0.29 | 0.57 | 0.42 |
| 54 | 10.28 | F 85% | 0.57 | 0.78 | 0.71 | 0.69 |
| 55 | 10.35 | F 80% | 0.64 | 0.24 | 0.49 | 0.45 |
| 56 | 10.43 | F 77% | 0.31 | 0.66 | 0.82 | 0.59 |
| 57 | 10.63 | F 71% | 0.67 | 0.72 | 1.05 | 0.81 |
| 58 | 10.78 | F 73% | 0.93 | 0.62 | 0.69 | 0.75 |
| 59 | 11.13 | F 84% | 0.81 | 0.50 | 0.70 | 0.67 |
| 60 | 11.24 | F 82% | 1.52 | 0.31 | 0.60 | 0.81 |
| 61 | 11.25 | F 83% | 0.37 | 0.19 | 0.42 | 0.33 |
| 62 | 11.61 | F 79% | 0.30 | 0.27 | 0.48 | 0.35 |
| 63 | 11.70 | F 76% | 0.40 | 0.38 | 0.73 | 0.50 |
| 64 | 11.92 | F 74% | 0.43 | 0.42 | 0.66 | 0.50 |
| 65 | 12.57 | F 83% | 0.43 | 0.34 | 0.61 | 0.46 |
| 66 | 13.00 | F 86% | 0.62 | 0.45 | 0.53 | 0.53 |
| 67 | 13.47 | F 89% | 0.62 | 0.65 | 0.52 | 0.60 |
| 68 | 14.04 | F 89% | 0.42 | 0.43 | 0.46 | 0.44 |
| 69 | 14.11 | F 93% | 0.84 | 0.44 | 0.73 | 0.67 |
| 70 | 14.35 | F 87% | 0.69 | 0.54 | 0.28 | 0.51 |
| 71 | 14.73 | F 82% | 0.72 | 0.51 | 0.41 | 0.54 |
| 72 | 16.08 | F 73% | 0.38 | 0.64 | 0.65 | 0.56 |
| 73 | 16.22 | F 78% | 0.63 | 0.76 | 0.65 | 0.68 |
| 74 | 16.65 | F 77% | 0.34 | 0.44 | 0.39 | 0.39 |
| 75 | 16.99 | F 84% | 0.42 | 0.51 | 0.49 | 0.47 |
| 76 | 17.29 | F 81% | 0.52 | 0.83 | 0.63 | 0.66 |
| 77 | 17.54 | F 75% | 0.86 | 0.52 | 0.55 | 0.64 |
| 78 | 17.94 | F 76% | 0.37 | 0.33 | 0.44 | 0.38 |
| 79 | 18.51 | F 85% | 0.28 | 0.58 | 0.55 | 0.47 |
| 80 | 18.97 | F 75% | 0.39 | 0.39 | 0.39 | 0.39 |
| 81 | 19.34 | F 81% | 0.30 | 0.57 | 0.59 | 0.49 |
| 82 | 19.85 | F 65% | 0.34 | 0.26 | 0.32 | 0.30 |
| 83 | 30.56 | O 76% | 0.13 | 0.14 | 0.34 | 0.20 |
| 84 | 47.83 | O 100% | −0.03 | 0.01 | 0.02 | 0.00 |

Over the whole mesh, with the branches numbered by frequency at each wave vector:

| Branch | Range (THz) | Mean γ | Its standard deviation | Heat capacity at 300 K (k) | Mostly |
| --- | --- | --- | --- | --- | --- |
| 1 | 0.22 to 1.42 | 0.19 | 0.49 | 0.997 | O 38% |
| 2 | 0.28 to 1.81 | 0.69 | 0.38 | 0.996 | F 35% |
| 3 | 0.55 to 2.07 | 0.97 | 0.40 | 0.994 | O 34% |
| 4 | 1.54 to 2.20 | 0.94 | 0.50 | 0.992 | F 38% |
| 5 | 1.85 to 2.35 | 1.86 | 0.77 | 0.990 | O 38% |
| 6 | 2.16 to 2.49 | 1.66 | 0.69 | 0.988 | F 38% |
| 7 | 2.32 to 2.75 | 1.70 | 0.63 | 0.987 | F 41% |
| 8 | 2.51 to 2.82 | 1.63 | 0.47 | 0.985 | F 41% |
| 9 | 2.70 to 2.95 | 2.10 | 0.55 | 0.983 | O 41% |
| 10 | 2.89 to 3.07 | 1.92 | 0.47 | 0.981 | F 39% |
| 11 | 2.96 to 3.25 | 1.71 | 0.44 | 0.980 | F 39% |
| 12 | 3.17 to 3.33 | 1.88 | 0.36 | 0.978 | O 61% |
| 13 | 3.26 to 3.41 | 1.43 | 0.29 | 0.976 | O 62% |
| 14 | 3.39 to 3.62 | 1.16 | 0.21 | 0.974 | F 49% |
| 15 | 3.56 to 3.75 | 0.97 | 0.25 | 0.972 | F 61% |
| 16 | 3.68 to 3.93 | 0.92 | 0.18 | 0.970 | F 66% |
| 17 | 3.82 to 4.12 | 1.00 | 0.21 | 0.967 | F 64% |
| 18 | 4.04 to 4.29 | 0.97 | 0.20 | 0.964 | F 62% |
| 19 | 4.13 to 4.47 | 0.82 | 0.19 | 0.961 | F 63% |
| 20 | 4.32 to 4.64 | 0.76 | 0.21 | 0.958 | F 62% |
| 21 | 4.53 to 4.79 | 0.70 | 0.15 | 0.955 | F 67% |
| 22 | 4.65 to 4.90 | 0.74 | 0.16 | 0.953 | F 66% |
| 23 | 4.78 to 5.08 | 0.68 | 0.19 | 0.950 | F 65% |
| 24 | 4.98 to 5.24 | 0.58 | 0.17 | 0.946 | F 70% |
| 25 | 5.15 to 5.34 | 0.66 | 0.18 | 0.943 | F 68% |
| 26 | 5.25 to 5.50 | 0.67 | 0.21 | 0.940 | F 67% |
| 27 | 5.41 to 5.67 | 0.74 | 0.16 | 0.937 | F 67% |
| 28 | 5.56 to 5.79 | 0.88 | 0.19 | 0.934 | F 67% |
| 29 | 5.67 to 5.96 | 0.99 | 0.22 | 0.931 | F 64% |
| 30 | 5.82 to 6.09 | 0.97 | 0.20 | 0.928 | F 63% |
| 31 | 5.97 to 6.21 | 0.83 | 0.20 | 0.924 | F 64% |
| 32 | 6.17 to 6.48 | 0.90 | 0.16 | 0.919 | F 64% |
| 33 | 6.32 to 6.64 | 0.88 | 0.16 | 0.915 | F 66% |
| 34 | 6.43 to 6.75 | 0.90 | 0.17 | 0.911 | F 67% |
| 35 | 6.68 to 6.98 | 0.76 | 0.15 | 0.907 | F 70% |
| 36 | 6.84 to 7.13 | 0.74 | 0.14 | 0.903 | F 69% |
| 37 | 6.95 to 7.34 | 0.86 | 0.16 | 0.898 | F 66% |
| 38 | 7.16 to 7.50 | 0.92 | 0.15 | 0.893 | F 64% |
| 39 | 7.33 to 7.74 | 0.83 | 0.09 | 0.886 | F 64% |
| 40 | 7.56 to 7.89 | 0.82 | 0.17 | 0.881 | F 69% |
| 41 | 7.77 to 8.05 | 0.87 | 0.16 | 0.876 | F 68% |
| 42 | 8.03 to 8.22 | 1.02 | 0.19 | 0.871 | F 64% |
| 43 | 8.13 to 8.44 | 0.96 | 0.20 | 0.866 | F 61% |
| 44 | 8.29 to 8.54 | 0.86 | 0.17 | 0.862 | F 62% |
| 45 | 8.47 to 8.77 | 0.78 | 0.12 | 0.856 | F 60% |
| 46 | 8.72 to 8.96 | 0.64 | 0.10 | 0.848 | F 69% |
| 47 | 8.87 to 9.22 | 0.60 | 0.09 | 0.842 | F 71% |
| 48 | 9.12 to 9.33 | 0.60 | 0.09 | 0.837 | F 72% |
| 49 | 9.21 to 9.58 | 0.58 | 0.07 | 0.831 | F 70% |
| 50 | 9.48 to 9.67 | 0.58 | 0.07 | 0.825 | F 72% |
| 51 | 9.64 to 9.85 | 0.60 | 0.08 | 0.820 | F 72% |
| 52 | 9.74 to 10.00 | 0.56 | 0.05 | 0.815 | F 72% |
| 53 | 10.01 to 10.19 | 0.58 | 0.06 | 0.808 | F 74% |
| 54 | 10.16 to 10.39 | 0.59 | 0.05 | 0.803 | F 78% |
| 55 | 10.31 to 10.57 | 0.60 | 0.06 | 0.798 | F 77% |
| 56 | 10.43 to 10.76 | 0.61 | 0.08 | 0.792 | F 76% |
| 57 | 10.62 to 10.88 | 0.71 | 0.08 | 0.786 | F 78% |
| 58 | 10.77 to 11.07 | 0.73 | 0.05 | 0.779 | F 81% |
| 59 | 10.97 to 11.20 | 0.62 | 0.12 | 0.774 | F 79% |
| 60 | 11.18 to 11.36 | 0.61 | 0.12 | 0.768 | F 80% |
| 61 | 11.24 to 11.51 | 0.56 | 0.08 | 0.764 | F 79% |
| 62 | 11.41 to 11.76 | 0.50 | 0.08 | 0.757 | F 76% |
| 63 | 11.68 to 11.88 | 0.51 | 0.07 | 0.750 | F 77% |
| 64 | 11.88 to 12.32 | 0.56 | 0.07 | 0.740 | F 77% |
| 65 | 12.51 to 12.78 | 0.51 | 0.03 | 0.719 | F 83% |
| 66 | 12.91 to 13.26 | 0.56 | 0.03 | 0.703 | F 86% |
| 67 | 13.47 to 13.78 | 0.58 | 0.05 | 0.684 | F 88% |
| 68 | 13.77 to 14.06 | 0.51 | 0.04 | 0.672 | F 90% |
| 69 | 14.00 to 14.34 | 0.52 | 0.06 | 0.663 | F 90% |
| 70 | 14.35 to 14.54 | 0.57 | 0.04 | 0.652 | F 89% |
| 71 | 14.74 to 14.99 | 0.53 | 0.01 | 0.638 | F 81% |
| 72 | 16.02 to 16.29 | 0.61 | 0.04 | 0.589 | F 76% |
| 73 | 16.22 to 16.58 | 0.56 | 0.06 | 0.580 | F 76% |
| 74 | 16.56 to 16.93 | 0.48 | 0.05 | 0.568 | F 79% |
| 75 | 16.87 to 17.20 | 0.47 | 0.05 | 0.558 | F 81% |
| 76 | 17.25 to 17.47 | 0.60 | 0.03 | 0.546 | F 80% |
| 77 | 17.54 to 17.99 | 0.63 | 0.03 | 0.530 | F 77% |
| 78 | 17.93 to 18.40 | 0.41 | 0.03 | 0.516 | F 73% |
| 79 | 18.46 to 18.95 | 0.43 | 0.02 | 0.500 | F 83% |
| 80 | 18.96 to 19.19 | 0.50 | 0.03 | 0.485 | F 84% |
| 81 | 19.27 to 19.76 | 0.41 | 0.06 | 0.470 | F 69% |
| 82 | 19.74 to 20.25 | 0.35 | 0.06 | 0.455 | F 64% |
| 83 | 30.55 to 30.66 | 0.21 | 0.00 | 0.182 | O 75% |
| 84 | 47.83 to 47.85 | 0.00 | 0.00 | 0.028 | O 100% |

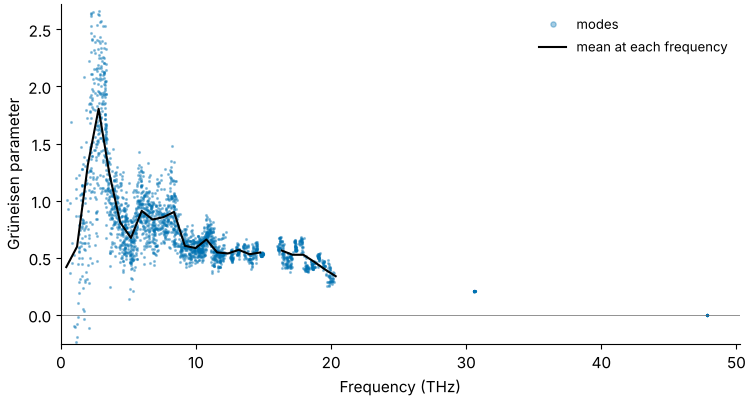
The volume Grüneisen parameters of 2,500 modes of S16 picked at random from the mesh, of which 17 lie outside the plot. A positive one softens as the crystal swells. Modes with a negative one hold 0.6% of the heat capacity at 300 K.

#### Expansion to first order

Warming at a fixed cell builds up a thermal pressure, positive in compression, whose slope with temperature is Σ c·γᵢ/V over the modes, where c is a mode's heat capacity. Letting the cell yield turns that into α = S·Σ c·γ/V. At 300 K, Cv = 2.4378 k per atom and V = 13.630 Å³ per atom, so Cv/V = 2.4693 MPa/K.

| Direction | γ, weighted by heat capacity | Thermal pressure's slope (MPa/K) | α (10⁻⁶/K) |
| --- | --- | --- | --- |
| xx | 0.856 | 2.115 | 12.89 |
| yy | 0.813 | 2.008 | 25.46 |
| zz | 0.881 | 2.176 | 16.18 |
| yz | 0.104 | 0.257 | 26.40 |
| xz | 0.048 | 0.119 | 12.83 |
| xy | 0.129 | 0.318 | 2.67 |

The first three add up to a volume coefficient of 54.5×10⁻⁶/K, and the shears are engineering strains. The tensor's principal values are 4.3, 14.4, 35.8×10⁻⁶/K. Zero-point motion alone swells the static cell by 1.05% in volume. The heat capacity at constant pressure adds T·V·α·C·α, which is 0.0364 k per atom at 300 K.

| T (K) | γ = αBV/Cv | α along a (10⁻⁶/K) | along b | along c | α volume | Volume over the static one (%) | Cp (J/(K mol of atoms)) |
| --- | --- | --- | --- | --- | --- | --- | --- |
| 30 | 1.288 | 0.85 | 4.38 | −1.31 | 6.55 | 1.052 | 1.596 |
| 40 | 1.303 | 1.53 | 7.09 | −1.48 | 11.37 | 1.061 | 2.741 |
| 50 | 1.263 | 2.27 | 9.35 | −1.22 | 15.87 | 1.075 | 3.951 |
| 75 | 1.140 | 4.22 | 13.20 | 0.40 | 25.19 | 1.127 | 6.959 |
| 100 | 1.050 | 6.09 | 15.60 | 2.32 | 32.32 | 1.199 | 9.704 |
| 125 | 0.989 | 7.69 | 17.30 | 4.01 | 37.84 | 1.287 | 12.075 |
| 150 | 0.947 | 9.01 | 18.58 | 5.40 | 42.13 | 1.387 | 14.066 |
| 200 | 0.894 | 10.90 | 20.40 | 7.40 | 48.17 | 1.614 | 17.080 |
| 250 | 0.864 | 12.10 | 21.60 | 8.68 | 52.01 | 1.865 | 19.137 |
| 300 | 0.845 | 12.89 | 22.41 | 9.54 | 54.54 | 2.132 | 20.571 |
| 350 | 0.832 | 13.43 | 22.97 | 10.12 | 56.26 | 2.409 | 21.603 |
| 400 | 0.823 | 13.80 | 23.38 | 10.54 | 57.49 | 2.694 | 22.372 |
| 450 | 0.816 | 14.07 | 23.67 | 10.84 | 58.38 | 2.984 | 22.964 |
| 500 | 0.811 | 14.27 | 23.90 | 11.07 | 59.04 | 3.277 | 23.432 |
| 600 | 0.804 | 14.54 | 24.20 | 11.38 | 59.95 | 3.873 | 24.130 |
| 700 | 0.799 | 14.70 | 24.40 | 11.58 | 60.52 | 4.475 | 24.631 |
| 800 | 0.796 | 14.81 | 24.53 | 11.71 | 60.89 | 5.082 | 25.016 |

Under 30 K the mesh is too coarse for the few modes that count. By 900 K the strain from warming has passed 1.7% in the mean or 3% in one direction, and a theory of first order gives no value.

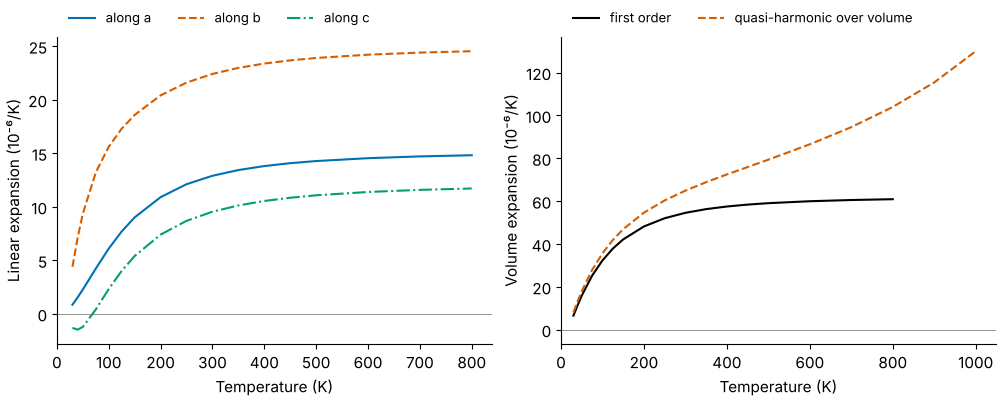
The coefficients of thermal expansion of S16, along the conventional cell's axes to first order (left) and of its volume (right). The first-order curves end before the strain from warming passes 1.7% in the mean or 3% in one direction. The quasi-harmonic curve ends where its least free energy leaves the volumes in the fit, or at 1,000 K.

#### The quasi-harmonic approximation over volume

At each of these volumes the cell's shape and the atoms were relaxed in the static potential, and the phonons were calculated again. Energies are in meV per atom, the static one being measured from the static minimum.

| Change (%) | Volume (Å³/atom) | Static energy | Static pressure (GPa) | Lowest mode (THz) | Mean (THz) | Phonons' free energy at 0 K | 300 K | 600 K | 900 K | In the fit |
| --- | --- | --- | --- | --- | --- | --- | --- | --- | --- | --- |
| −3.5 | 13.153 | 2.10 | 1.446 | 0.20 | 9.629 | 59.74 | 26.21 | −70.56 | −204.82 | yes |
| −2.0 | 13.358 | 0.67 | 0.801 | 0.22 | 9.548 | 59.23 | 25.31 | −72.18 | −207.18 | yes |
| −1.0 | 13.494 | 0.16 | 0.391 | 0.22 | 9.491 | 58.88 | 24.60 | −73.46 | −209.06 | yes |
| 0.0 | 13.630 | 0.00 | 0.000 | 0.22 | 9.436 | 58.53 | 23.91 | −74.71 | −210.90 | yes |
| 1.0 | 13.767 | 0.16 | −0.374 | 0.22 | 9.381 | 58.20 | 23.21 | −75.98 | −212.78 | yes |
| 2.0 | 13.903 | 0.63 | −0.729 | 0.23 | 9.328 | 57.86 | 22.51 | −77.26 | −214.66 | yes |
| 3.5 | 14.107 | 1.88 | −1.229 | 0.22 | 9.249 | 57.37 | 21.44 | −79.23 | −217.56 | yes |
| 5.0 | 14.312 | 3.75 | −1.688 | 0.23 | 9.172 | 56.90 | 20.34 | −81.25 | −220.53 | yes |
| 7.0 | 14.584 | 7.10 | −2.237 | 0.23 | 9.075 | 56.30 | 18.87 | −83.99 | −224.59 | yes |
| 9.5 | 14.925 | 12.49 | −2.813 | 0.22 | 8.964 | 55.61 | 17.03 | −87.44 | −229.70 | yes |

The static energy is fitted by a third-order Birch–Murnaghan curve, which gives the calculated pressures within 0.03 GPa, and the phonons' free energy by a parabola, which misses it at 300 K by at most 0.047 meV per atom. Their sum F is least at the equilibrium volume. There B = V·∂²F/∂V², α = (∂s/∂V)/B with s the entropy, and Cp = Cv + T·V·B·α².

| T (K) | Volume (Å³/atom) | B (GPa) | α volume (10⁻⁶/K) | The same to first order | Cp (J/(K mol of atoms)) |
| --- | --- | --- | --- | --- | --- |
| 0 | 13.7712 | 37.3 | 0.0 | 0.0 | 0.000 |
| 50 | 13.7757 | 37.1 | 17.9 | 15.9 | 4.024 |
| 75 | 13.7836 | 36.8 | 27.9 | 25.2 | 7.046 |
| 100 | 13.7947 | 36.5 | 35.6 | 32.3 | 9.799 |
| 125 | 13.8080 | 36.2 | 41.8 | 37.8 | 12.176 |
| 150 | 13.8235 | 35.8 | 46.9 | 42.1 | 14.173 |
| 200 | 13.8590 | 35.1 | 54.6 | 48.2 | 17.194 |
| 250 | 13.8988 | 34.4 | 60.3 | 52.0 | 19.262 |
| 300 | 13.9422 | 33.6 | 64.9 | 54.5 | 20.712 |
| 350 | 13.9892 | 32.8 | 68.8 | 56.3 | 21.768 |
| 400 | 14.0388 | 32.0 | 72.5 | 57.5 | 22.570 |
| 450 | 14.0906 | 31.2 | 75.9 | 58.4 | 23.204 |
| 500 | 14.1456 | 30.4 | 79.3 | 59.0 | 23.726 |
| 600 | 14.2634 | 28.6 | 86.5 | 59.9 | 24.569 |
| 700 | 14.3927 | 26.8 | 94.5 | 60.5 | 25.279 |
| 800 | 14.5363 | 25.0 | 103.9 | 60.9 | 25.958 |
| 900 | 14.6962 | 23.0 | 115.4 | none | 26.684 |
| 1000 | 14.8774 | 20.9 | 130.0 | none | 27.536 |

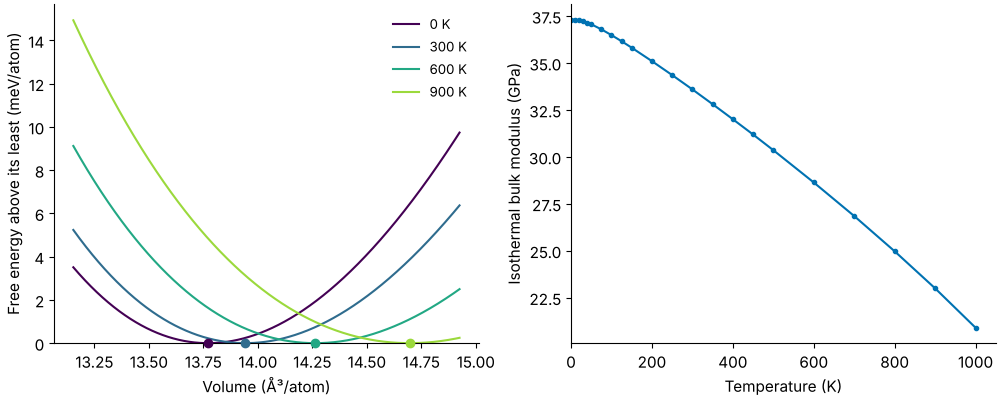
The fitted quasi-harmonic free energy of S16 against volume, each curve measured from its own lowest value, with a dot on each minimum that lies inside the range (left). The bulk modulus is the curvature at the minimum (right).

#### Error bars

The first-order calculation was repeated with a supercell of 1344 atoms, a mesh of 8×6×6 and strains of ±1.0%. Its lowest mode is 0.26 THz. At 300 K the two runs give the following.

| Run | α along a (10⁻⁶/K) | along b | along c | α volume | γ = αBV/Cv | Static B (GPa) | Cp (J/(K mol of atoms)) | Entropy (J/(K mol of atoms)) |
| --- | --- | --- | --- | --- | --- | --- | --- | --- |
| Main | 12.89 | 22.41 | 9.54 | 54.54 | 0.84 | 38.24 | 20.57 | 23.37 |
| Repeated | 13.21 | 22.99 | 9.26 | 54.90 | 0.85 | 38.24 | 20.57 | 23.37 |

The fit over volume was repeated without an outer volume.

| Fit | B (GPa) | α volume (10⁻⁶/K) |
| --- | --- | --- |
| All volumes | 33.59 | 64.90 |
| Without the smallest | 34.02 | 64.69 |
| Without the largest | 33.46 | 65.47 |

| Value | Source | Arithmetic | Change |
| --- | --- | --- | --- |
| Volume expansion, first order (10⁻⁶/K) | supercell, mesh and strain | 54.90 − 54.54 | 0.36 |
| Volume expansion, first order (10⁻⁶/K) | the two theories | 64.90 − 54.54 | 10.36 |
| Volume expansion, quasi-harmonic over volume (10⁻⁶/K) | the two theories | 54.54 − 64.90 | −10.36 |
| Volume expansion, quasi-harmonic over volume (10⁻⁶/K) | the fit's range | 65.47 − 64.90 | 0.57 |
| Grüneisen parameter, αBV/Cv | supercell, mesh and strain | 0.85 − 0.84 | 0.01 |
| Grüneisen parameter, αBV/Cv | the two theories | 10.36 × 0.0155, which is BV/Cv in 10⁶ K | 0.16 |
| Cp (J/(K mol of atoms)) | supercell, mesh and strain | 20.57 − 20.57 | 0.00 |
| Cp (J/(K mol of atoms)) | the expansion's bar | 2 × 10.37/54.54 × 0.30, which is Cp − Cv | 0.11 |
| Vibrational entropy (J/(K mol of atoms)) | supercell, mesh and strain | 23.37 − 23.37 | 0.00 |
| Static bulk modulus (GPa) | supercell, mesh and strain | 38.24 − 38.24 | 0.00 |
| Bulk modulus, quasi-harmonic over volume (GPa) | the fit's range | 34.02 − 33.59 | 0.43 |

A value's bar is the root of the sum of the squares of its changes, and at least one in the last place that is printed.

### The polymorph's values

| At 300 K | Value | Error bar | The bar covers |
| --- | --- | --- | --- |
| Volume expansion, first order (10⁻⁶/K) | 54.5 | ±10.4 | supercell, mesh and strain; the two theories |
| Volume expansion, quasi-harmonic over volume (10⁻⁶/K) | 64.9 | ±10.4 | the two theories; the fit's range |
| Grüneisen parameter, αBV/Cv | 0.84 | ±0.16 | supercell, mesh and strain; the two theories |
| Cp (J/(K mol of atoms)) | 20.57 | ±0.11 | supercell, mesh and strain; the expansion's bar |
| Vibrational entropy (J/(K mol of atoms)) | 23.37 | ±0.01 | supercell, mesh and strain |
| Static bulk modulus (GPa) | 38.2 | ±0.1 | supercell, mesh and strain |
| Bulk modulus, quasi-harmonic over volume (GPa) | 33.6 | ±0.4 | the fit's range |
| Cp (J/(g K)) | 0.764 | ±0.004 | supercell, mesh and strain; the expansion's bar |
| Debye temperature of the hot limit, from the mean square frequency (K) | 724 | not calculated | nothing |

The linear expansion of S16 at 300 K, to first order and in 10⁻⁶/K, is:

| Run | Along a | Along b | Along c | Least principal value | Middle | Greatest |
| --- | --- | --- | --- | --- | --- | --- |
| Main | 12.9 | 22.4 | 9.5 | 4.3 | 14.4 | 35.8 |
| Repeated with other settings | 13.2 | 23.0 | 9.3 | 4.1 | 15.2 | 35.6 |

As a test, six supercells were drawn from the harmonic phonons' own distribution of displacements, with zero-point motion. This is the rms force that the harmonic constants miss in them, as a share of the whole, at the first of 100, 300 and 600 K where it passes 40%. The test's supercell is smaller than the phonons', and has harmonic constants of its own. A large share need not shift an element's mean frequency much.

| T (K) | All atoms of S16 | O | F | Ca | Cr | Ga |
| --- | --- | --- | --- | --- | --- | --- |
| 100 | 38% | 54% | 19% | 21% | 18% | 23% |
| 300 | 64% | 85% | 26% | 29% | 27% | 29% |

No bar covers anharmonicity beyond the quasi-harmonic level or the functional's error. The potential has no spins, so magnetic order, its heat capacity and its coupling to the lattice are left out. In S16 64% of the rms force at 300 K isn't harmonic, so its values at that temperature and above are rough. For O in S16 54% of the rms force isn't harmonic at 100 K, so that element's motion is rough from there. No separate long-range electric term is added to the phonons, so the splitting of longitudinal from transverse optical modes is missing at Γ and rough near it. Values above room temperature assume that the phase survives.

## Thermal conductivity of the lattice of polymorph S16

The phonons here are calculated in the learned interatomic potential that was used for the structure search.

Phonons carry heat in two ways. Each mode travels as a particle until it is scattered, which gives κ = Σ c·v·v·τ/V from its heat capacity c, group velocity v and lifetime τ. Where branches lie closer together than their widths, heat also passes between them like a wave. That second part, the coherence, comes from the terms of the Green–Kubo formula that join two different branches at one wave vector, each weighted by a Lorentzian of their difference in frequency with the sum of their widths. It is negligible in simple crystals, but its share grows with temperature, and it can dominate in large or soft cells. Both need the modes' widths, and so the cubic part of the energy.

### Polymorph S16

The structure (28 atoms in the primitive cell) is at rest in the potential, and its harmonic constants come from a supercell of 3024 atoms.

#### How anharmonic it is

Six supercells were drawn at each temperature from the harmonic phonons' own distribution of displacements, with zero-point motion and without modes under 0.3 THz. The measure is the rms of the force that the harmonic constants miss, over the rms of the whole force. The test's supercell is smaller than the phonons', and has harmonic constants of its own. Perturbation theory is taken here to be rough where that passes 0.4.

| T (K) | All atoms | O | F | Ca | Cr | Ga |
| --- | --- | --- | --- | --- | --- | --- |
| 100 | 0.379 | 0.542 | 0.192 | 0.215 | 0.178 | 0.227 |
| 300 | 0.644 | 0.850 | 0.256 | 0.294 | 0.268 | 0.288 |
| 600 | 0.728 | 0.965 | 0.347 | 0.442 | 0.319 | 0.362 |

#### Third-order force constants

Each atom of the primitive cell was moved by ±0.03 Å along each axis, together with each atom within 5.14 Å of it, in a supercell of 140 atoms. That took 42,192 supercells. From the force F on a third atom, Φ = −[F(+,+) − F(+,−) − F(−,+) + F(−,−)]/(4h²), where h is the step. The constants were kept for the 24,070 ordered sets of three atoms, the first in the primitive cell, that all lie within that range of one another. They should not depend on the order of the three, and averaging over the orders changed them by 0.22%. They should also sum to zero over any one atom, since moving the whole crystal costs nothing. The cut-off breaks that rule slightly, and restoring it changed them by 0.44%.

#### Widths

A mode decays into two others, or merges with one, at a rate given by the golden rule, and its width is that rate over 2π. The sum runs over a mesh of 210 wave vectors, of which 106 are distinct, with tetrahedra for the conservation of energy. Natural isotopes add a width that doesn't depend on temperature. Widths here are full widths in THz, and a lifetime is τ = 1/(2π × width). These are the optical modes at Γ. The rule fails for a mode that is wider than its frequency, and overstates the isotopes' width in a flat branch. No separate long-range electric term is added to the phonons, so the splitting of longitudinal from transverse optical modes is missing at Γ and rough near it.

| Mode | THz | Width at 100 K | 300 K | 600 K | From isotopes | Lifetime at 300 K (ps) |
| --- | --- | --- | --- | --- | --- | --- |
| 4 | 1.55 | 0.1372 | 0.4509 | 0.9101 | 0.0001 | 0.353 |
| 5 | 2.19 | 0.0326 | 0.1172 | 0.2398 | 0.0002 | 1.36 |
| 6 | 2.29 | 0.0177 | 0.0690 | 0.1429 | 0.0001 | 2.30 |
| 7 | 2.71 | 0.0246 | 0.1036 | 0.2174 | 0.0002 | 1.53 |
| 8 | 2.73 | 0.0443 | 0.1502 | 0.3064 | 0.0002 | 1.06 |
| 9 | 2.87 | 0.0574 | 0.1934 | 0.3941 | 0.0002 | 0.822 |
| 10 | 2.94 | 0.0381 | 0.1311 | 0.2677 | 0.0005 | 1.21 |
| 11 | 3.06 | 0.0384 | 0.1424 | 0.2935 | 0.0002 | 1.12 |
| 12 | 3.30 | 0.0815 | 0.2615 | 0.5287 | 0.0004 | 0.608 |
| 13 | 3.34 | 0.1263 | 0.3931 | 0.7917 | 0.0022 | 0.403 |
| 14 | 3.48 | 0.0436 | 0.1692 | 0.3516 | 0.0003 | 0.939 |
| 15 | 3.69 | 0.0451 | 0.1761 | 0.3661 | 0.0002 | 0.903 |
| 16 | 3.76 | 0.0308 | 0.1320 | 0.2776 | 0.0001 | 1.20 |
| 17 | 4.15 | 0.0380 | 0.1539 | 0.3228 | 0.0007 | 1.03 |
| 18 | 4.25 | 0.0544 | 0.1962 | 0.4047 | 0.0001 | 0.811 |
| 19 | 4.44 | 0.0328 | 0.1315 | 0.2764 | 0.0002 | 1.21 |
| 20 | 4.45 | 0.0369 | 0.1477 | 0.3088 | 0.0004 | 1.07 |
| 21 | 4.69 | 0.0474 | 0.1813 | 0.3773 | 0.0003 | 0.876 |
| 22 | 4.71 | 0.0435 | 0.1622 | 0.3375 | 0.0002 | 0.980 |
| 23 | 4.87 | 0.0354 | 0.1401 | 0.2937 | 0.0002 | 1.13 |
| 24 | 5.14 | 0.0494 | 0.1930 | 0.4039 | 0.0011 | 0.820 |
| 25 | 5.21 | 0.0403 | 0.1558 | 0.3245 | 0.0005 | 1.02 |
| 26 | 5.48 | 0.0629 | 0.2280 | 0.4726 | 0.0001 | 0.698 |
| 27 | 5.60 | 0.0402 | 0.1514 | 0.3151 | 0.0003 | 1.05 |
| 28 | 5.68 | 0.0538 | 0.1918 | 0.3968 | 0.0007 | 0.827 |
| 29 | 5.77 | 0.0641 | 0.2311 | 0.4792 | 0.0007 | 0.686 |
| 30 | 5.79 | 0.0465 | 0.1734 | 0.3613 | 0.0006 | 0.915 |
| 31 | 5.99 | 0.1014 | 0.3373 | 0.6901 | 0.0004 | 0.471 |
| 32 | 6.25 | 0.0814 | 0.2767 | 0.5680 | 0.0007 | 0.574 |
| 33 | 6.33 | 0.0867 | 0.2976 | 0.6129 | 0.0006 | 0.534 |
| 34 | 6.47 | 0.0651 | 0.2425 | 0.5049 | 0.0019 | 0.651 |
| 35 | 6.75 | 0.1138 | 0.3523 | 0.7156 | 0.0006 | 0.451 |
| 36 | 6.93 | 0.0563 | 0.2004 | 0.4165 | 0.0011 | 0.790 |
| 37 | 7.01 | 0.0743 | 0.2410 | 0.4943 | 0.0006 | 0.659 |
| 38 | 7.41 | 0.0660 | 0.2244 | 0.4630 | 0.0020 | 0.703 |
| 39 | 7.69 | 0.0775 | 0.2585 | 0.5320 | 0.0006 | 0.614 |
| 40 | 7.78 | 0.1082 | 0.3166 | 0.6392 | 0.0009 | 0.501 |
| 41 | 7.85 | 0.1007 | 0.3107 | 0.6331 | 0.0005 | 0.511 |
| 42 | 8.09 | 0.1071 | 0.3445 | 0.7083 | 0.0043 | 0.456 |
| 43 | 8.30 | 0.1253 | 0.3807 | 0.7802 | 0.0042 | 0.414 |
| 44 | 8.47 | 0.0999 | 0.3159 | 0.6487 | 0.0006 | 0.503 |
| 45 | 8.58 | 0.0821 | 0.2362 | 0.4762 | 0.0029 | 0.666 |
| 46 | 8.86 | 0.0885 | 0.2718 | 0.5584 | 0.0014 | 0.583 |
| 47 | 9.02 | 0.0830 | 0.2340 | 0.4721 | 0.0006 | 0.679 |
| 48 | 9.13 | 0.0960 | 0.2812 | 0.5739 | 0.0005 | 0.565 |
| 49 | 9.19 | 0.1080 | 0.3278 | 0.6705 | 0.0017 | 0.483 |
| 50 | 9.59 | 0.1127 | 0.2903 | 0.5753 | 0.0018 | 0.545 |
| 51 | 9.67 | 0.0974 | 0.2802 | 0.5695 | 0.0001 | 0.568 |
| 52 | 9.79 | 0.1071 | 0.2972 | 0.5983 | 0.0011 | 0.534 |
| 53 | 10.04 | 0.0730 | 0.2019 | 0.4080 | 0.0002 | 0.787 |
| 54 | 10.28 | 0.1035 | 0.2765 | 0.5531 | 0.0015 | 0.572 |
| 55 | 10.35 | 0.1106 | 0.2874 | 0.5722 | 0.0004 | 0.553 |
| 56 | 10.43 | 0.1236 | 0.3133 | 0.6227 | 0.0009 | 0.507 |
| 57 | 10.63 | 0.1285 | 0.3216 | 0.6385 | 0.0011 | 0.493 |
| 58 | 10.78 | 0.1402 | 0.3633 | 0.7293 | 0.0020 | 0.436 |
| 59 | 11.13 | 0.0918 | 0.2477 | 0.4984 | 0.0007 | 0.641 |
| 60 | 11.24 | 0.1577 | 0.3972 | 0.7886 | 0.0010 | 0.400 |
| 61 | 11.25 | 0.1010 | 0.2582 | 0.5139 | 0.0008 | 0.615 |
| 62 | 11.61 | 0.1311 | 0.3095 | 0.6070 | 0.0013 | 0.512 |
| 63 | 11.70 | 0.1419 | 0.3446 | 0.6796 | 0.0004 | 0.461 |
| 64 | 11.92 | 0.1087 | 0.2609 | 0.5124 | 0.0008 | 0.608 |
| 65 | 12.57 | 0.1149 | 0.2732 | 0.5350 | 0.0008 | 0.581 |
| 66 | 13.00 | 0.1938 | 0.4480 | 0.8739 | 0.0007 | 0.355 |
| 67 | 13.47 | 0.1088 | 0.2843 | 0.5685 | 0.0000 | 0.560 |
| 68 | 14.04 | 0.1539 | 0.3394 | 0.6555 | 0.0002 | 0.469 |
| 69 | 14.11 | 0.2481 | 0.5556 | 1.0769 | 0.0001 | 0.286 |
| 70 | 14.35 | 0.2422 | 0.5190 | 0.9948 | 0.0000 | 0.307 |
| 71 | 14.73 | 0.1333 | 0.2946 | 0.5692 | 0.0000 | 0.540 |
| 72 | 16.08 | 0.1262 | 0.2637 | 0.5024 | 0.0099 | 0.582 |
| 73 | 16.22 | 0.2060 | 0.4280 | 0.8151 | 0.0037 | 0.369 |
| 74 | 16.65 | 0.1891 | 0.3619 | 0.6757 | 0.0034 | 0.436 |
| 75 | 16.99 | 0.1749 | 0.3396 | 0.6362 | 0.0023 | 0.466 |
| 76 | 17.29 | 0.2214 | 0.3902 | 0.7163 | 0.0031 | 0.405 |
| 77 | 17.54 | 0.1372 | 0.2661 | 0.4983 | 0.0000 | 0.598 |
| 78 | 17.94 | 0.1197 | 0.2146 | 0.3939 | 0.0012 | 0.738 |
| 79 | 18.51 | 0.1633 | 0.2815 | 0.5122 | 0.0005 | 0.564 |
| 80 | 18.97 | 0.1334 | 0.2393 | 0.4491 | 0.0002 | 0.665 |
| 81 | 19.34 | 0.1868 | 0.3255 | 0.5963 | 0.0012 | 0.487 |
| 82 | 19.85 | 0.1117 | 0.1959 | 0.3577 | 0.0229 | 0.728 |
| 83 | 30.56 | 0.0405 | 0.0507 | 0.0798 | 0.3676 | 0.381 |
| 84 | 47.83 | 0.0000 | 0.0000 | 0.0000 | the rule fails | none |

Over the whole mesh at 300 K, with the branches numbered by frequency and the means weighted by heat capacity:

| Branch | Mean THz | Heat capacity (kJ/(m³ K)) | Mean speed (km/s) | Mean width (THz) | Particle conductivity (mW/(m K)) |
| --- | --- | --- | --- | --- | --- |
| 1 | 1.19 | 35.9 | 1.009 | 0.1156 | 127.4 |
| 2 | 1.43 | 35.8 | 1.254 | 0.1533 | 149.1 |
| 3 | 1.66 | 35.8 | 1.099 | 0.1606 | 76.1 |
| 4 | 1.94 | 35.9 | 0.892 | 0.1325 | 20.6 |
| 5 | 2.15 | 35.8 | 0.605 | 0.0997 | 11.0 |
| 6 | 2.33 | 35.8 | 0.483 | 0.0832 | 7.0 |
| 7 | 2.52 | 35.7 | 0.588 | 0.0889 | 9.5 |
| 8 | 2.69 | 35.6 | 0.497 | 0.1172 | 5.4 |
| 9 | 2.84 | 35.6 | 0.380 | 0.2037 | 2.2 |
| 10 | 2.96 | 35.5 | 0.332 | 0.2013 | 1.6 |
| 11 | 3.08 | 35.5 | 0.400 | 0.2149 | 2.1 |
| 12 | 3.24 | 35.4 | 0.234 | 0.3136 | 0.5 |
| 13 | 3.35 | 35.3 | 0.246 | 0.2559 | 0.7 |
| 14 | 3.49 | 35.3 | 0.412 | 0.2009 | 2.3 |
| 15 | 3.65 | 35.2 | 0.383 | 0.1862 | 1.8 |
| 16 | 3.81 | 35.1 | 0.491 | 0.1721 | 3.1 |
| 17 | 3.97 | 35.0 | 0.447 | 0.1606 | 2.9 |
| 18 | 4.14 | 34.9 | 0.432 | 0.1632 | 2.5 |
| 19 | 4.32 | 34.8 | 0.544 | 0.1663 | 4.0 |
| 20 | 4.50 | 34.7 | 0.496 | 0.1733 | 3.1 |
| 21 | 4.66 | 34.5 | 0.434 | 0.1779 | 2.3 |
| 22 | 4.78 | 34.5 | 0.399 | 0.1803 | 2.0 |
| 23 | 4.92 | 34.4 | 0.401 | 0.1879 | 1.9 |
| 24 | 5.12 | 34.2 | 0.377 | 0.1801 | 1.7 |
| 25 | 5.24 | 34.1 | 0.405 | 0.1747 | 2.1 |
| 26 | 5.39 | 34.0 | 0.400 | 0.1740 | 2.1 |
| 27 | 5.54 | 33.9 | 0.438 | 0.1747 | 2.4 |
| 28 | 5.66 | 33.8 | 0.391 | 0.1935 | 1.7 |
| 29 | 5.81 | 33.7 | 0.414 | 0.2271 | 1.7 |
| 30 | 5.94 | 33.6 | 0.401 | 0.2322 | 1.5 |
| 31 | 6.10 | 33.4 | 0.392 | 0.2385 | 1.4 |
| 32 | 6.31 | 33.3 | 0.454 | 0.2589 | 1.7 |
| 33 | 6.48 | 33.1 | 0.408 | 0.2644 | 1.3 |
| 34 | 6.62 | 33.0 | 0.450 | 0.2690 | 1.6 |
| 35 | 6.80 | 32.8 | 0.389 | 0.2397 | 1.4 |
| 36 | 6.95 | 32.7 | 0.403 | 0.2230 | 1.6 |
| 37 | 7.12 | 32.5 | 0.515 | 0.2437 | 2.3 |
| 38 | 7.34 | 32.3 | 0.469 | 0.2618 | 1.7 |
| 39 | 7.57 | 32.1 | 0.528 | 0.2704 | 2.1 |
| 40 | 7.75 | 31.9 | 0.451 | 0.2815 | 1.7 |
| 41 | 7.93 | 31.7 | 0.407 | 0.3023 | 1.2 |
| 42 | 8.12 | 31.5 | 0.303 | 0.3198 | 0.6 |
| 43 | 8.27 | 31.3 | 0.394 | 0.3409 | 0.9 |
| 44 | 8.42 | 31.2 | 0.384 | 0.2828 | 1.1 |
| 45 | 8.62 | 31.0 | 0.514 | 0.2698 | 1.9 |
| 46 | 8.86 | 30.7 | 0.407 | 0.2600 | 1.2 |
| 47 | 9.05 | 30.5 | 0.491 | 0.2647 | 1.7 |
| 48 | 9.21 | 30.3 | 0.383 | 0.2629 | 1.1 |
| 49 | 9.40 | 30.1 | 0.476 | 0.2580 | 1.7 |
| 50 | 9.58 | 29.9 | 0.350 | 0.2726 | 0.9 |
| 51 | 9.74 | 29.7 | 0.336 | 0.2760 | 0.8 |
| 52 | 9.88 | 29.5 | 0.327 | 0.2801 | 0.7 |
| 53 | 10.11 | 29.2 | 0.341 | 0.2600 | 0.9 |
| 54 | 10.26 | 29.0 | 0.327 | 0.2762 | 0.7 |
| 55 | 10.41 | 28.9 | 0.327 | 0.2864 | 0.7 |
| 56 | 10.57 | 28.7 | 0.424 | 0.3235 | 1.0 |
| 57 | 10.77 | 28.4 | 0.359 | 0.3162 | 0.8 |
| 58 | 10.94 | 28.2 | 0.459 | 0.3452 | 1.2 |
| 59 | 11.11 | 28.0 | 0.303 | 0.3029 | 0.5 |
| 60 | 11.26 | 27.8 | 0.318 | 0.3238 | 0.5 |
| 61 | 11.40 | 27.6 | 0.378 | 0.3144 | 0.8 |
| 62 | 11.59 | 27.4 | 0.404 | 0.3158 | 0.9 |
| 63 | 11.78 | 27.1 | 0.276 | 0.3283 | 0.4 |
| 64 | 12.06 | 26.8 | 0.556 | 0.3559 | 1.4 |
| 65 | 12.63 | 26.0 | 0.305 | 0.3003 | 0.5 |
| 66 | 13.08 | 25.4 | 0.393 | 0.3648 | 0.7 |
| 67 | 13.60 | 24.7 | 0.393 | 0.3687 | 0.7 |
| 68 | 13.92 | 24.3 | 0.401 | 0.3794 | 0.7 |
| 69 | 14.16 | 24.0 | 0.376 | 0.4117 | 0.5 |
| 70 | 14.45 | 23.6 | 0.258 | 0.5610 | 0.2 |
| 71 | 14.85 | 23.1 | 0.317 | 0.3308 | 0.5 |
| 72 | 16.16 | 21.3 | 0.349 | 0.3282 | 0.6 |
| 73 | 16.41 | 21.0 | 0.541 | 0.3429 | 1.2 |
| 74 | 16.74 | 20.5 | 0.515 | 0.3563 | 1.0 |
| 75 | 17.02 | 20.2 | 0.424 | 0.3648 | 0.7 |
| 76 | 17.36 | 19.7 | 0.283 | 0.3780 | 0.3 |
| 77 | 17.79 | 19.2 | 0.588 | 0.2569 | 1.8 |
| 78 | 18.18 | 18.7 | 0.575 | 0.2318 | 1.8 |
| 79 | 18.63 | 18.1 | 0.537 | 0.3225 | 1.4 |
| 80 | 19.07 | 17.6 | 0.312 | 0.3651 | 0.4 |
| 81 | 19.52 | 17.0 | 0.591 | 0.2428 | 1.6 |
| 82 | 19.96 | 16.5 | 0.634 | 0.1992 | 2.2 |
| 83 | 30.59 | 6.6 | 0.130 | 0.4823 | 0.0 |
| 84 | 47.84 | 1.0 | 0.016 | the rule fails | 0.0 |

The heat capacity comes to 2.47 MJ/(m³ K), and the last column to 0.510 W/(m K). The mean mode moves at 0.45 km/s and has a width of 0.25 THz, against a mean spacing between branches of 47.85/84 = 0.57 THz. Weighted by the particle conductivity, the median speed is 2.03 km/s, the median lifetime 5.1 ps and the median mean free path 12 nm.

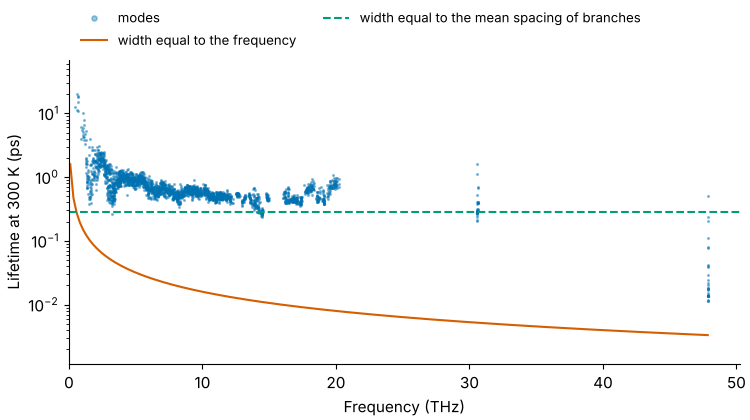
The lifetimes at 300 K of 2,500 modes of S16, picked at random from the mesh's distinct wave vectors. Modes below the dashed line overlap their neighbours, as do some above it where branches crowd. Below the solid line a mode would hardly oscillate, and none of those drawn lies there. The short lifetimes in flat branches from 47.8 THz up are probably artefacts of the rule for isotopes, which fails there.

#### The conductivity

Conductivities are in W/(m K). x, y and z are the Cartesian axes in which the conventional cell's unit vectors are a = (1.000, 0.000, 0.000), b = (−0.406, 0.914, 0.000), c = (−0.276, −0.130, 0.952).

| T (K) | xx | yy | zz | yz | xz | xy | Mean as particles | Mean between branches | Mean in total | Width ÷ frequency, capped at 100%, mean by heat capacity |
| --- | --- | --- | --- | --- | --- | --- | --- | --- | --- | --- |
| 50 | 5.742 | 3.922 | 4.583 | −0.156 | 0.207 | 0.353 | 4.673 | 0.076 | 4.749 | 0.7% |
| 100 | 2.267 | 1.556 | 1.879 | −0.033 | −0.037 | 0.091 | 1.696 | 0.205 | 1.901 | 1.4% |
| 150 | 1.608 | 1.115 | 1.394 | −0.006 | −0.094 | 0.032 | 1.050 | 0.323 | 1.372 | 2.1% |
| 200 | 1.361 | 0.957 | 1.225 | 0.007 | −0.120 | 0.006 | 0.770 | 0.412 | 1.181 | 2.7% |
| 300 | 1.165 | 0.839 | 1.101 | 0.020 | −0.147 | −0.017 | 0.510 | 0.525 | 1.035 | 3.9% |
| 400 | 1.082 | 0.792 | 1.052 | 0.027 | −0.161 | −0.029 | 0.383 | 0.592 | 0.975 | 5.1% |
| 500 | 1.037 | 0.768 | 1.026 | 0.032 | −0.170 | −0.036 | 0.307 | 0.636 | 0.944 | 6.3% |
| 600 | 1.009 | 0.754 | 1.010 | 0.035 | −0.176 | −0.041 | 0.257 | 0.668 | 0.924 | 7.6% |
| 750 | 0.984 | 0.742 | 0.996 | 0.040 | −0.183 | −0.046 | 0.206 | 0.701 | 0.907 | 9.4% |
| 900 | 0.969 | 0.736 | 0.987 | 0.043 | −0.187 | −0.050 | 0.172 | 0.726 | 0.897 | 11.2% |

At 300 K the principal values are 0.837, 0.983 and 1.29, and the terms between branches give 51% of the mean. From 300 to 600 K the mean goes as T to the power −0.16, where particles with a classical heat capacity would give −1. The value at 50 K hangs on few modes, and is the least sure.

With the heat capacity C, the mean conductivity gives the diffusivity κ/C, which sets how fast a change of temperature spreads, and the effusivity √(κC), which sets how much heat a surface takes up.

| T (K) | κ (W/(m K)) | C (MJ/(m³ K)) | Diffusivity (mm²/s) | Effusivity (W √s/(m² K)) |
| --- | --- | --- | --- | --- |
| 100 | 1.90 | 1.18 | 1.61 | 1500 |
| 300 | 1.03 | 2.47 | 0.419 | 1600 |
| 600 | 0.924 | 2.85 | 0.324 | 1620 |

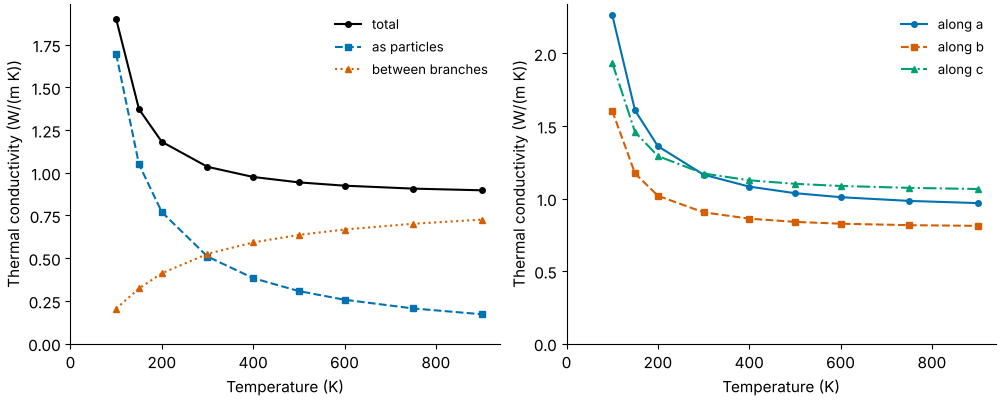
The lattice's thermal conductivity of S16, from the first run (on a mesh, with Lorentzian lines), as the mean over directions with its two parts (left), and in total along the conventional cell's axes (right).

#### Which phonons carry it

| Frequency (THz) | Particle conductivity at 300 K (mW/(m K)) |
| --- | --- |
| 0.00 to 2.39 | 390.3 |
| 2.39 to 4.79 | 46.2 |
| 4.79 to 7.18 | 26.8 |
| 7.18 to 9.57 | 17.9 |
| 9.57 to 11.96 | 10.5 |
| 11.96 to 14.36 | 4.4 |
| 14.36 to 16.75 | 2.8 |
| 16.75 to 19.14 | 6.9 |
| 19.14 to 21.53 | 3.8 |
| 21.53 to 23.93 | 0.0 |
| 23.93 to 26.32 | 0.0 |
| 26.32 to 28.71 | 0.0 |
| 28.71 to 31.11 | 0.0 |
| 31.11 to 33.50 | 0.0 |
| 33.50 to 35.89 | 0.0 |
| 35.89 to 38.28 | 0.0 |
| 38.28 to 40.68 | 0.0 |
| 40.68 to 43.07 | 0.0 |
| 43.07 to 45.46 | 0.0 |
| 45.46 to 47.85 | 0.0 |

| Mean free path up to (nm) | Share of the particle conductivity |
| --- | --- |
| 0.12 | 0.3% |
| 0.24 | 3.3% |
| 0.48 | 12.8% |
| 0.96 | 22.1% |
| 1.9 | 28.5% |
| 3.9 | 35.2% |
| 7.7 | 44.3% |
| 15 | 55.4% |
| 31 | 76.2% |

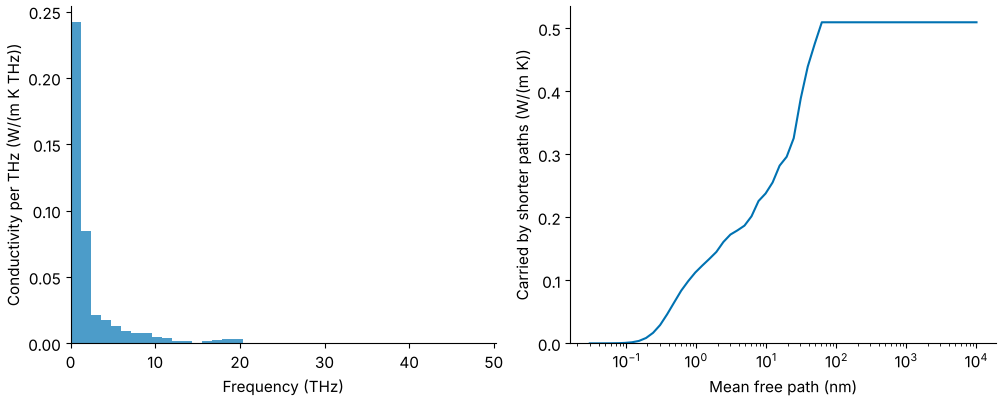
Which phonons of S16 carry the particle part of the conductivity at 300 K, by frequency (left) and accumulated over mean free path (right). Half of it comes from under 1.1 THz, and half from paths shorter than 12 nm.

Walls a distance L apart add a rate of about v/L to each mode. This is the mean conductivity with them, taking the terms between branches as unchanged, beside that of an isotopically pure crystal.

| T (K) | Large crystal | L = 10 nm | L = 30 nm | L = 100 nm | L = 1,000 nm | No isotopes |
| --- | --- | --- | --- | --- | --- | --- |
| 100 | 1.90 | 0.669 | 0.935 | 1.29 | 1.78 | unbounded in this theory |
| 300 | 1.03 | 0.799 | 0.888 | 0.968 | 1.03 | unbounded in this theory |
| 600 | 0.924 | 0.839 | 0.879 | 0.907 | 0.922 | unbounded in this theory |

#### Convergence

At 300 K, as means over directions in W/(m K):

| Run | Wave vectors | Range of the constants (Å) | As particles | Between branches | Total |
| --- | --- | --- | --- | --- | --- |
| Main | 210 | 5.14 | 0.510 | 0.525 | 1.035 |
| Coarser mesh | 80 | 5.14 | 0.406 | 0.531 | 0.938 |
| Coarser mesh and shorter range | 80 | 4.21 | 0.330 | 0.544 | 0.875 |

The runs' differences give an error bar on the mean at 300 K. Where the finer mesh gives more, what a mesh misses is taken to go as its spacing.

| Source | Arithmetic | Change (W/(m K)) |
| --- | --- | --- |
| Mesh, carried on to an endless one | (1.035 − 0.938)/(∛(210/80) − 1) | 0.256 |
| Range of the constants | 0.875 − 0.938 | −0.063 |

The root of the sum of their squares is 0.264 W/(m K).

A finite mesh misses the longest sound waves, and relaxation times treat collisions that keep the crystal momentum as if they resisted the flow. Both tend to make the value too low, and leaving out four-phonon scattering and defects makes it too high.

### The polymorph's values

At 300 K the mean is 1.0 ± 0.3 W/(m K). That bar is the mean's alone, and covers the mesh and the range of the third-order constants, but those constants weren't tested against DFT for S16. It doesn't cover the harmonic supercell's size, four-phonon scattering, the shift of frequencies with temperature or defects, which may matter more.

At 300 K S16 conducts 1.16, 0.905 and 1.17 W/(m K) along its conventional axes a, b and c. Half of its particle part comes from mean free paths under 12 nm, and grains of 30 nm would bring the mean down to 0.888 W/(m K).

The potential has no spins, so magnetic order, its heat capacity and its coupling to the lattice are left out. In S16 64% of the rms force at 300 K isn't harmonic, so its values at that temperature and above are rough. For O in S16 54% of the rms force isn't harmonic at 100 K, so that element's motion is rough from there. No separate long-range electric term is added to the phonons, so the splitting of longitudinal from transverse optical modes is missing at Γ and rough near it. The values are for a perfect crystal, and assume that the phase survives at each temperature.



## Powder patterns and thermal motion of polymorph S16

DFT here is VASP in r²SCAN+rVV10.

The phonons here are calculated in the learned interatomic potential that was used for the structure search.

A powder pattern is how a laboratory would recognise the phase. The lines' places follow from the cell by Bragg's law, λ = 2d sin θ, and their strengths from the structure factor F = Σ f·exp(−2π² g·U·g)·exp(2πi g·r), summed over the atoms. Here g is the reciprocal vector of length 1/d, r an atom's place, U its tensor of mean square displacements, and f its scattering strength. For X-rays f starts at the atomic number and falls with sin θ/λ, and for neutrons it's a fixed length, which doesn't grow with the atomic number. Both come from standard tables for neutral, natural atoms. The wavelength is set to λ = 1.5406 Å (copper Kα₁) throughout.

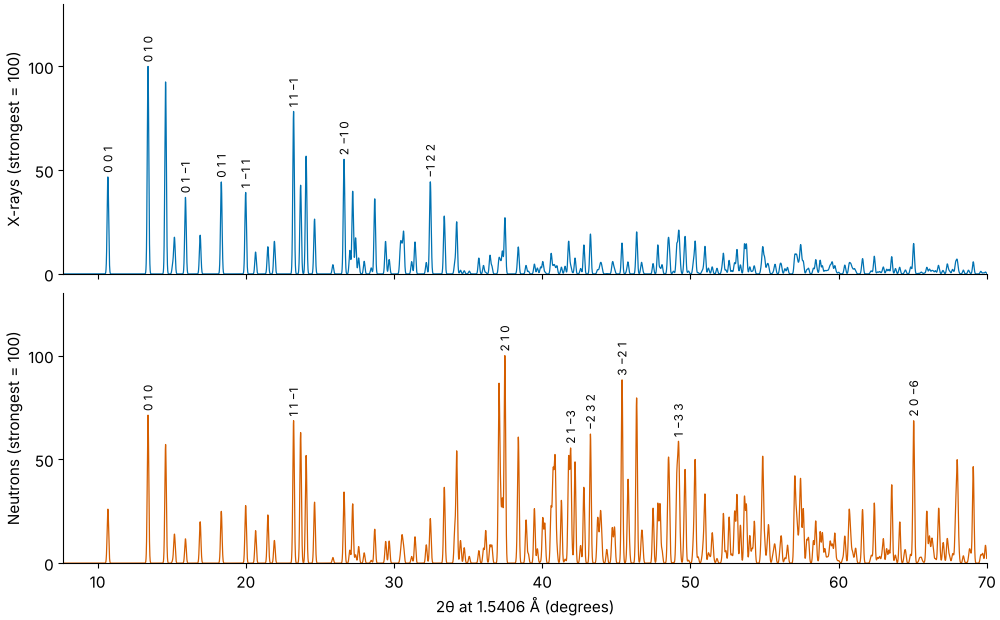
The calculated powder pattern of S16, for X-rays (top) and neutrons (bottom). Lines are given a full width of 0.12°, and some strong peaks are labelled, in the conventional cell of S16, by the reflection that adds the most at their top.

### Polymorph S16

DFT's static cell, in P1, has a = 6.935, b = 7.224 and c = 8.654 Å, with α = 91.0°, β = 106.4° and γ = 113.9°. The thermal strain comes from the learned potential's phonons in twelve strained cells. To first order it is the elastic compliance times Σ E·γ/V, where E is a mode's energy with its zero-point part, γ its Grüneisen tensor and V the volume. At 300 K that gives 0.53%, 0.84% and 0.46% along a, b and c. The cell then has a = 6.972, b = 7.285 and c = 8.694 Å, with α = 90.8°, β = 106.2° and γ = 113.7°, which is 2.1% larger in volume. The fractional coordinates are left as DFT's.

#### Thermal motion

An atom of mass m has U = Σ E·e·e*/(m·ω²), averaged over the mesh's wave vectors and summed over the branches, where E is a mode's energy with its zero-point part and e the atom's part of its eigenvector. These come from the learned potential's harmonic phonons, on a mesh of 10×8×8. A finite mesh misses a little of the longest waves' motion. At 300 K the distinct sites have the following, in Å², with B = 8π²U for the mean.

| Element and Wyckoff letter | x | y | z | Least U | Middle | Greatest | Mean U | B |
| --- | --- | --- | --- | --- | --- | --- | --- | --- |
| O a | 0.3062 | 0.7934 | 0.6791 | 0.0385 | 0.0739 | 0.0892 | 0.0672 | 5.31 |
| O a | 0.3716 | 0.7347 | 0.5816 | 0.0389 | 0.0530 | 0.1083 | 0.0667 | 5.27 |
| O a | 0.8980 | 0.4878 | 0.4671 | 0.0116 | 0.0179 | 0.0289 | 0.0194 | 1.54 |
| F a | 0.4950 | 0.3223 | 0.2580 | 0.0094 | 0.0179 | 0.0211 | 0.0161 | 1.27 |
| F a | 0.0934 | 0.9669 | 0.1351 | 0.0082 | 0.0114 | 0.0181 | 0.0125 | 0.99 |
| F a | 0.2350 | 0.0722 | 0.8591 | 0.0080 | 0.0122 | 0.0176 | 0.0126 | 0.99 |
| F a | 0.6726 | 0.0982 | 0.3649 | 0.0089 | 0.0117 | 0.0243 | 0.0150 | 1.18 |
| F a | 0.7775 | 0.9307 | 0.8454 | 0.0088 | 0.0129 | 0.0187 | 0.0134 | 1.06 |
| F a | 0.7579 | 0.2337 | 0.6645 | 0.0079 | 0.0103 | 0.0183 | 0.0121 | 0.96 |
| F a | 0.1481 | 0.2880 | 0.6325 | 0.0092 | 0.0109 | 0.0160 | 0.0120 | 0.95 |
| F a | 0.6919 | 0.2434 | 0.9952 | 0.0088 | 0.0127 | 0.0164 | 0.0126 | 1.00 |
| F a | 0.5874 | 0.4932 | 0.5578 | 0.0102 | 0.0145 | 0.0255 | 0.0167 | 1.32 |
| F a | 0.0746 | 0.3168 | 0.9345 | 0.0091 | 0.0123 | 0.0202 | 0.0139 | 1.09 |
| F a | 0.5127 | 0.5691 | 0.9080 | 0.0089 | 0.0135 | 0.0227 | 0.0150 | 1.18 |
| F a | 0.7051 | 0.8974 | 0.1413 | 0.0071 | 0.0114 | 0.0185 | 0.0124 | 0.98 |
| F a | 0.8893 | 0.5931 | 0.8957 | 0.0081 | 0.0104 | 0.0171 | 0.0119 | 0.94 |
| F a | 0.8869 | 0.9161 | 0.5766 | 0.0104 | 0.0138 | 0.0215 | 0.0152 | 1.20 |
| F a | 0.2615 | 0.6788 | 0.1305 | 0.0089 | 0.0152 | 0.0259 | 0.0167 | 1.32 |
| F a | 0.8635 | 0.6016 | 0.1762 | 0.0085 | 0.0111 | 0.0182 | 0.0126 | 0.99 |
| F a | 0.0552 | 0.3336 | 0.2572 | 0.0093 | 0.0197 | 0.0217 | 0.0169 | 1.33 |
| F a | 0.3709 | 0.1218 | 0.4889 | 0.0089 | 0.0155 | 0.0164 | 0.0136 | 1.07 |
| Ca a | 0.4972 | 0.3104 | 0.7576 | 0.0091 | 0.0092 | 0.0149 | 0.0111 | 0.87 |
| Ca a | 0.4236 | 0.0062 | 0.1017 | 0.0072 | 0.0099 | 0.0121 | 0.0098 | 0.77 |
| Ca a | 0.0133 | 0.0587 | 0.3729 | 0.0078 | 0.0096 | 0.0141 | 0.0105 | 0.83 |
| Cr a | 0.8010 | 0.7621 | 0.0131 | 0.0066 | 0.0078 | 0.0088 | 0.0077 | 0.61 |
| Cr a | 0.6662 | 0.3269 | 0.4569 | 0.0077 | 0.0093 | 0.0130 | 0.0100 | 0.79 |
| Ga a | 0.9761 | 0.1144 | 0.7510 | 0.0072 | 0.0075 | 0.0106 | 0.0084 | 0.67 |
| Ga a | 0.9945 | 0.4532 | 0.0778 | 0.0079 | 0.0080 | 0.0096 | 0.0085 | 0.67 |

| T (K) | Mean U of O | Mean U of F | Mean U of Ca | Mean U of Cr | Mean U of Ga |
| --- | --- | --- | --- | --- | --- |
| 0 | 0.0090 | 0.0040 | 0.0025 | 0.0017 | 0.0016 |
| 100 | 0.0188 | 0.0061 | 0.0042 | 0.0034 | 0.0032 |
| 200 | 0.0347 | 0.0098 | 0.0072 | 0.0061 | 0.0058 |
| 300 | 0.0511 | 0.0140 | 0.0104 | 0.0089 | 0.0085 |
| 400 | 0.0677 | 0.0182 | 0.0137 | 0.0117 | 0.0112 |
| 600 | 0.1011 | 0.0269 | 0.0204 | 0.0174 | 0.0166 |
| 900 | 0.1513 | 0.0401 | 0.0305 | 0.0259 | 0.0249 |

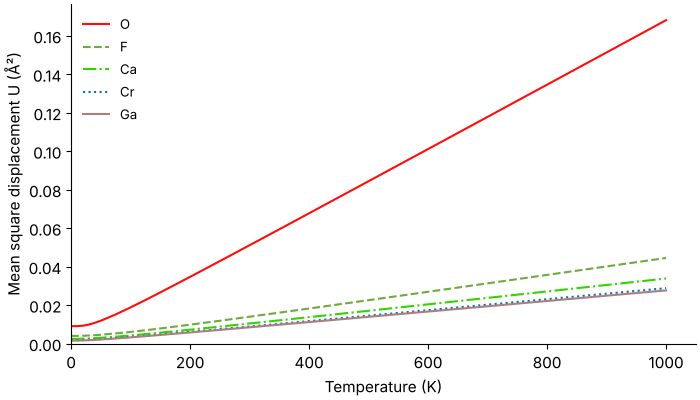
The harmonic mean square displacement along one direction in S16, averaged over directions and over each element's atoms. What remains at 0 K is zero-point motion.

#### The strongest X-ray line, worked through

For 0 1 0, d = 6.5998 Å, so 2θ = 13.41° and sin θ/λ = 0.0758 per Å. Each element's sum is over its atoms in the calculated cell of 28, and holds their phases and thermal factors.

| Element | f (electrons) | Sum, real part | Imaginary part |
| --- | --- | --- | --- |
| O | 7.55 | −0.819 | −1.835 |
| F | 8.59 | 0.563 | 3.163 |
| Ca | 18.20 | 1.553 | 1.320 |
| Cr | 22.60 | −0.386 | −0.113 |
| Ga | 29.56 | −0.204 | 0.944 |

Adding f times each sum gives |F| = 63.8 electrons. The line's strength is |F|² times the number of equivalent reflections, 2, times the Lorentz and polarisation factor (1 + cos²2θ)/(sin²θ·cos θ) = 143.9. Neutrons have the same form without the factor 1 + cos²2θ.

#### Lines

From 2θ = 3.1° to 70°, 303 distinct reflections reach 1% of the strongest for X-rays or for neutrons. These are the 150 strongest. Reflections that overlap are listed apart.

| h k l | d (Å) | 2θ (°) | Equivalents | X-ray F (electrons) | X-ray strength (strongest = 100) | Neutron F (fm) | Neutron strength (strongest = 100) |
| --- | --- | --- | --- | --- | --- | --- | --- |
| 0 0 1 | 8.2634 | 10.70 | 2 | 34.7 | 46.8 | 9.7 | 30.5 |
| 0 1 0 | 6.5998 | 13.41 | 2 | 63.8 | 100.0 | 20.1 | 83.5 |
| 1 0 0 | 6.0664 | 14.59 | 2 | 66.9 | 92.5 | 19.6 | 67.0 |
| 1 0 −1 | 5.8288 | 15.19 | 2 | 30.2 | 17.3 | 10.1 | 16.3 |
| 0 1 −1 | 5.5586 | 15.93 | 2 | 46.2 | 36.9 | 9.7 | 13.7 |
| −1 1 1 | 5.2348 | 16.92 | 2 | 35.0 | 18.7 | 13.4 | 23.3 |
| 0 1 1 | 4.8313 | 18.35 | 2 | 58.6 | 44.3 | 16.2 | 29.2 |
| 1 −1 1 | 4.4376 | 19.99 | 2 | 60.3 | 39.3 | 18.6 | 32.5 |
| 1 0 1 | 4.2953 | 20.66 | 2 | 32.3 | 10.5 | 14.4 | 18.4 |
| 0 0 2 | 4.1317 | 21.49 | 2 | 37.5 | 13.1 | 18.2 | 27.2 |
| 1 0 −2 | 4.0494 | 21.93 | 2 | 41.9 | 15.7 | 12.8 | 12.8 |
| 1 1 −1 | 3.8266 | 23.23 | 2 | 99.4 | 78.3 | 33.8 | 80.4 |
| 0 1 −2 | 3.7514 | 23.70 | 2 | 73.0 | 40.6 | 31.8 | 68.5 |
| −1 1 2 | 3.6941 | 24.07 | 2 | 87.9 | 56.8 | 30.4 | 60.8 |
| 1 −2 0 | 3.6101 | 24.64 | 2 | 61.4 | 26.4 | 23.4 | 34.4 |
| 2 −1 0 | 3.3450 | 26.63 | 2 | 85.6 | 43.6 | 23.3 | 29.4 |
| −1 2 1 | 3.3433 | 26.64 | 2 | 44.9 | 12.0 | 14.3 | 11.0 |
| 0 1 2 | 3.2966 | 27.03 | 2 | 43.2 | 10.8 | 11.2 | 6.6 |
| 1 −2 1 | 3.2742 | 27.21 | 2 | 83.7 | 39.8 | 25.4 | 33.4 |
| 1 1 −2 | 3.2512 | 27.41 | 2 | 55.7 | 17.4 | 9.6 | 4.7 |
| 0 2 −1 | 3.2275 | 27.62 | 2 | 37.4 | 7.7 | 13.6 | 9.4 |
| 1 1 1 | 3.1078 | 28.70 | 2 | 84.5 | 36.2 | 20.2 | 19.1 |
| 2 0 0 | 3.0332 | 29.42 | 2 | 49.0 | 11.5 | 10.7 | 5.1 |
| 1 0 2 | 3.0080 | 29.68 | 2 | 38.3 | 6.9 | 16.8 | 12.5 |
| −2 2 1 | 2.9320 | 30.46 | 2 | 46.8 | 9.8 | 10.6 | 4.7 |
| 0 2 1 | 2.9241 | 30.55 | 2 | 47.0 | 9.8 | 18.2 | 13.9 |
| 2 0 −2 | 2.9144 | 30.65 | 2 | 66.1 | 19.2 | 14.2 | 8.3 |
| 2 −1 1 | 2.8450 | 31.42 | 2 | 60.7 | 15.4 | 19.4 | 14.9 |
| 0 2 −2 | 2.7793 | 32.18 | 2 | 37.2 | 5.5 | 16.5 | 10.3 |
| −1 2 2 | 2.7577 | 32.44 | 2 | 88.4 | 30.5 | 22.2 | 18.4 |
| 0 0 3 | 2.7545 | 32.48 | 2 | 66.1 | 17.0 | 14.9 | 8.3 |
| 0 1 −3 | 2.6818 | 33.38 | 2 | 47.6 | 8.3 | 3.8 | 0.5 |
| 1 −2 2 | 2.6811 | 33.39 | 2 | 71.8 | 18.9 | 33.7 | 40.1 |
| 2 −2 1 | 2.6270 | 34.10 | 2 | 37.8 | 5.0 | 23.3 | 18.5 |
| −2 2 2 | 2.6174 | 34.23 | 2 | 84.7 | 24.9 | 43.1 | 62.6 |
| 2 0 1 | 2.5985 | 34.49 | 2 | 22.9 | 1.8 | 19.6 | 12.7 |
| 1 1 −3 | 2.5802 | 34.74 | 2 | 21.4 | 1.5 | 16.3 | 8.7 |
| −2 1 3 | 2.4800 | 36.19 | 2 | 15.5 | 0.7 | 24.5 | 18.3 |
| 1 1 2 | 2.4611 | 36.48 | 2 | 54.1 | 8.8 | 18.1 | 9.9 |
| 2 0 −3 | 2.4530 | 36.60 | 2 | 34.8 | 3.6 | 18.0 | 9.7 |
| 1 −3 0 | 2.4227 | 37.08 | 2 | 22.2 | 1.4 | 39.7 | 46.0 |
| 0 1 3 | 2.4220 | 37.09 | 2 | 44.4 | 5.7 | 42.2 | 51.8 |
| 0 2 2 | 2.4157 | 37.19 | 2 | 42.4 | 5.2 | 33.8 | 33.0 |
| 2 1 −2 | 2.4078 | 37.32 | 2 | 61.1 | 10.7 | 34.6 | 34.6 |
| 2 1 0 | 2.3978 | 37.48 | 2 | 77.5 | 17.1 | 57.7 | 95.4 |
| 1 2 −2 | 2.3964 | 37.50 | 2 | 61.3 | 10.7 | 28.7 | 23.6 |
| 1 −3 1 | 2.3460 | 38.34 | 2 | 31.5 | 2.7 | 20.2 | 11.2 |
| 1 −1 3 | 2.3426 | 38.40 | 2 | 65.3 | 11.5 | 48.8 | 65.0 |
| 2 −1 2 | 2.3124 | 38.92 | 2 | 32.9 | 2.8 | 28.8 | 22.2 |
| 0 2 −3 | 2.2810 | 39.47 | 2 | 43.2 | 4.7 | 34.4 | 30.7 |
| −3 2 1 | 2.2500 | 40.04 | 2 | 49.0 | 5.9 | 31.4 | 25.1 |
| 1 2 1 | 2.2429 | 40.17 | 2 | 17.5 | 0.7 | 21.9 | 12.1 |
| −3 1 2 | 2.2425 | 40.18 | 2 | 8.4 | 0.2 | 19.7 | 9.8 |
| −1 2 3 | 2.2205 | 40.60 | 2 | 54.1 | 7.0 | 33.8 | 28.3 |
| 3 −1 0 | 2.2135 | 40.73 | 2 | 32.7 | 2.5 | 42.7 | 44.9 |
| −2 2 3 | 2.2092 | 40.81 | 2 | 36.5 | 3.1 | 30.6 | 23.0 |
| 0 3 −1 | 2.2057 | 40.88 | 2 | 27.7 | 1.8 | 44.4 | 48.1 |
| 3 −2 0 | 2.1845 | 41.30 | 2 | 37.8 | 3.3 | 38.4 | 35.4 |
| 1 −2 3 | 2.1604 | 41.78 | 2 | 77.5 | 13.4 | 45.6 | 48.9 |
| −3 2 2 | 2.1577 | 41.83 | 2 | 41.0 | 3.7 | 26.3 | 16.3 |
| 2 1 −3 | 2.1531 | 41.93 | 2 | 38.9 | 3.4 | 50.9 | 60.6 |
| 2 1 1 | 2.1389 | 42.22 | 2 | 59.2 | 7.6 | 49.8 | 57.2 |
| 1 −3 2 | 2.1210 | 42.59 | 2 | 34.8 | 2.6 | 20.8 | 9.8 |
| 1 2 −3 | 2.1105 | 42.81 | 2 | 81.3 | 14.0 | 43.6 | 42.8 |
| −2 3 2 | 2.0899 | 43.26 | 2 | 91.4 | 17.3 | 54.2 | 65.0 |
| 0 3 −2 | 2.0683 | 43.73 | 2 | 29.7 | 1.8 | 29.0 | 18.3 |
| 0 0 4 | 2.0658 | 43.79 | 2 | 8.7 | 0.2 | 21.9 | 10.4 |
| −1 3 2 | 2.0601 | 43.91 | 2 | 38.8 | 3.0 | 30.1 | 19.5 |
| 0 1 −4 | 2.0571 | 43.98 | 2 | 41.4 | 3.4 | 27.5 | 16.2 |
| 2 0 −4 | 2.0247 | 44.72 | 2 | 41.9 | 3.4 | 29.2 | 17.8 |
| −2 1 4 | 2.0179 | 44.88 | 2 | 33.1 | 2.1 | 30.8 | 19.6 |
| 3 −2 1 | 1.9965 | 45.39 | 2 | 79.8 | 11.8 | 70.1 | 100.0 |
| 0 2 3 | 1.9800 | 45.79 | 2 | 55.1 | 5.5 | 47.0 | 44.3 |
| 1 1 3 | 1.9767 | 45.87 | 2 | 6.2 | 0.1 | 21.7 | 9.4 |
| 3 −3 0 | 1.9577 | 46.34 | 2 | 45.6 | 3.7 | 35.7 | 25.0 |
| −3 2 3 | 1.9561 | 46.38 | 2 | 99.2 | 17.4 | 61.1 | 73.2 |
| 3 0 −3 | 1.9429 | 46.71 | 2 | 42.8 | 3.2 | 21.0 | 8.6 |
| 2 2 −2 | 1.9133 | 47.48 | 2 | 54.6 | 5.0 | 40.6 | 31.0 |
| −3 3 2 | 1.9013 | 47.80 | 2 | 91.9 | 13.9 | 42.3 | 33.3 |
| 0 1 4 | 1.8958 | 47.95 | 2 | 41.3 | 2.8 | 42.1 | 32.9 |
| 0 2 −4 | 1.8757 | 48.49 | 2 | 85.9 | 11.8 | 48.1 | 42.0 |
| 2 2 0 | 1.8729 | 48.57 | 2 | 83.2 | 11.0 | 44.8 | 36.3 |
| 2 −2 3 | 1.8549 | 49.07 | 2 | 85.4 | 11.3 | 45.2 | 36.4 |
| 0 3 −3 | 1.8529 | 49.13 | 2 | 50.7 | 4.0 | 32.8 | 19.1 |
| 1 −1 4 | 1.8509 | 49.19 | 2 | 44.2 | 3.0 | 28.5 | 14.4 |
| 1 −3 3 | 1.8500 | 49.21 | 2 | 87.6 | 11.8 | 47.8 | 40.5 |
| 3 0 1 | 1.8370 | 49.59 | 2 | 61.7 | 5.8 | 31.9 | 17.8 |
| 3 −3 1 | 1.8349 | 49.64 | 2 | 70.0 | 7.4 | 35.3 | 21.8 |
| 1 3 0 | 1.8343 | 49.66 | 2 | 73.2 | 8.1 | 35.6 | 22.1 |
| 1 2 −4 | 1.8132 | 50.28 | 2 | 48.1 | 3.4 | 29.7 | 15.1 |
| 3 1 −2 | 1.8115 | 50.33 | 2 | 95.4 | 13.4 | 52.9 | 47.8 |
| −1 3 3 | 1.7898 | 50.98 | 2 | 95.1 | 12.9 | 47.3 | 37.5 |
| −2 4 1 | 1.7740 | 51.47 | 2 | 49.1 | 3.4 | 31.2 | 16.0 |
| 3 −1 2 | 1.7501 | 52.23 | 2 | 84.4 | 9.6 | 41.6 | 27.8 |
| 3 1 0 | 1.7383 | 52.61 | 2 | 67.4 | 6.0 | 35.9 | 20.5 |
| 2 2 1 | 1.7278 | 52.95 | 2 | 41.7 | 2.3 | 24.8 | 9.6 |
| 3 1 −3 | 1.7263 | 53.00 | 2 | 53.3 | 3.7 | 37.8 | 22.4 |
| −3 2 4 | 1.7222 | 53.14 | 2 | 92.1 | 11.0 | 48.5 | 36.8 |
| 1 3 1 | 1.7151 | 53.38 | 2 | 58.2 | 4.4 | 37.1 | 21.4 |
| −4 1 2 | 1.7071 | 53.65 | 2 | 104.7 | 13.9 | 48.6 | 36.4 |
| 1 3 −3 | 1.7032 | 53.78 | 2 | 105.1 | 13.9 | 45.6 | 31.9 |
| 2 −3 3 | 1.6965 | 54.01 | 2 | 52.0 | 3.4 | 31.9 | 15.4 |
| 2 0 −5 | 1.6880 | 54.30 | 2 | 53.0 | 3.5 | 33.3 | 16.7 |
| −3 4 1 | 1.6744 | 54.78 | 2 | 47.9 | 2.8 | 28.2 | 11.8 |
| −2 1 5 | 1.6717 | 54.88 | 2 | 60.1 | 4.4 | 38.4 | 21.8 |
| −2 4 2 | 1.6716 | 54.88 | 2 | 64.9 | 5.1 | 40.8 | 24.7 |
| 3 −4 0 | 1.6708 | 54.91 | 2 | 48.9 | 2.9 | 25.0 | 9.2 |
| −1 1 5 | 1.6681 | 55.00 | 2 | 78.3 | 7.3 | 29.1 | 12.5 |
| 3 −3 2 | 1.6612 | 55.25 | 2 | 45.2 | 2.4 | 24.0 | 8.5 |
| 0 1 −5 | 1.6600 | 55.29 | 2 | 34.6 | 1.4 | 29.5 | 12.8 |
| 4 −1 0 | 1.6370 | 56.14 | 2 | 51.6 | 3.0 | 27.7 | 10.9 |
| 0 4 −2 | 1.6138 | 57.02 | 2 | 53.2 | 3.1 | 41.0 | 23.4 |
| −3 4 2 | 1.6129 | 57.06 | 2 | 72.8 | 5.8 | 43.4 | 26.2 |
| 0 3 3 | 1.6104 | 57.15 | 2 | 70.5 | 5.5 | 33.9 | 16.0 |
| −2 3 4 | 1.6083 | 57.23 | 2 | 62.6 | 4.3 | 29.2 | 11.8 |
| 3 1 1 | 1.6055 | 57.34 | 2 | 43.9 | 2.1 | 31.1 | 13.4 |
| 3 −4 1 | 1.6032 | 57.43 | 2 | 104.0 | 11.7 | 55.4 | 42.3 |
| 1 −3 4 | 1.5985 | 57.62 | 2 | 72.8 | 5.7 | 46.7 | 29.9 |
| 4 0 −2 | 1.5926 | 57.85 | 2 | 42.2 | 1.9 | 30.0 | 12.3 |
| 2 1 3 | 1.5896 | 57.97 | 2 | 46.1 | 2.3 | 31.3 | 13.3 |
| 4 0 −1 | 1.5814 | 58.30 | 2 | 50.9 | 2.7 | 30.4 | 12.5 |
| 2 −1 4 | 1.5776 | 58.45 | 2 | 79.0 | 6.5 | 41.6 | 23.3 |
| 0 2 −5 | 1.5703 | 58.75 | 2 | 79.8 | 6.6 | 36.4 | 17.6 |
| 2 −2 4 | 1.5666 | 58.90 | 2 | 61.5 | 3.9 | 35.8 | 17.0 |
| 2 2 2 | 1.5539 | 59.43 | 2 | 57.1 | 3.3 | 28.9 | 10.9 |
| −1 3 4 | 1.5467 | 59.74 | 2 | 43.5 | 1.9 | 26.8 | 9.3 |
| 3 2 −2 | 1.5312 | 60.41 | 2 | 61.5 | 3.7 | 32.3 | 13.3 |
| 3 2 −1 | 1.5246 | 60.70 | 2 | 33.6 | 1.1 | 36.0 | 16.4 |
| 1 −1 5 | 1.5235 | 60.74 | 2 | 51.7 | 2.6 | 26.7 | 9.0 |
| 3 −1 3 | 1.5221 | 60.81 | 2 | 39.7 | 1.5 | 29.6 | 11.1 |
| −3 4 3 | 1.5051 | 61.57 | 2 | 44.3 | 1.8 | 25.9 | 8.3 |
| −3 2 5 | 1.5036 | 61.63 | 2 | 62.6 | 3.6 | 28.7 | 10.2 |
| 3 2 −3 | 1.4872 | 62.39 | 2 | 57.1 | 2.9 | 31.2 | 11.8 |
| 2 3 −3 | 1.4866 | 62.42 | 2 | 63.7 | 3.7 | 38.9 | 18.4 |
| 1 4 −1 | 1.4738 | 63.02 | 2 | 60.7 | 3.3 | 33.3 | 13.3 |
| 0 4 2 | 1.4621 | 63.59 | 2 | 89.5 | 6.9 | 58.0 | 39.8 |
| 2 2 −5 | 1.4510 | 64.13 | 2 | 55.0 | 2.6 | 43.8 | 22.5 |
| 2 0 −6 | 1.4325 | 65.06 | 2 | 101.3 | 8.5 | 69.0 | 54.6 |
| 3 0 3 | 1.4318 | 65.10 | 2 | 67.4 | 3.7 | 46.5 | 24.7 |
| 4 0 1 | 1.4157 | 65.93 | 2 | 32.1 | 0.8 | 31.3 | 11.0 |
| −2 1 6 | 1.4150 | 65.96 | 2 | 55.8 | 2.5 | 42.0 | 19.9 |
| 3 −5 0 | 1.4122 | 66.11 | 2 | 44.1 | 1.6 | 32.2 | 11.6 |
| 0 3 4 | 1.4089 | 66.29 | 2 | 41.8 | 1.4 | 33.6 | 12.6 |
| −4 4 3 | 1.4004 | 66.74 | 2 | 47.0 | 1.7 | 31.4 | 10.9 |
| 1 −4 4 | 1.4003 | 66.75 | 2 | 35.4 | 1.0 | 30.0 | 10.0 |
| 1 4 −3 | 1.3991 | 66.81 | 2 | 24.2 | 0.5 | 28.6 | 9.0 |
| 1 1 5 | 1.3795 | 67.89 | 2 | 59.8 | 2.7 | 41.8 | 18.9 |
| 3 −5 1 | 1.3775 | 68.00 | 2 | 53.6 | 2.2 | 53.4 | 30.8 |
| 1 4 1 | 1.3775 | 68.00 | 2 | 17.7 | 0.2 | 30.5 | 10.0 |
| −5 1 2 | 1.3586 | 69.08 | 2 | 84.6 | 5.2 | 70.0 | 51.7 |

### Limits

As a test, six supercells were drawn from the harmonic phonons' own distribution of displacements, with zero-point motion. This is the rms force that the harmonic constants miss in them, as a share of the whole, at the first of 100, 300 and 600 K where it passes 40%. The test's supercell is smaller than the phonons', and has harmonic constants of its own. A large share need not shift an element's mean frequency much.

| T (K) | All atoms of S16 | O | F | Ca | Cr | Ga |
| --- | --- | --- | --- | --- | --- | --- |
| 100 | 38% | 54% | 19% | 21% | 18% | 23% |
| 300 | 64% | 85% | 26% | 29% | 27% | 29% |

Texture, absorption, anomalous scattering and diffuse scattering are left out. The neutron pattern is the nuclei's alone, with no magnetic lines. In S16 64% of the rms force at 300 K isn't harmonic, so its values at that temperature and above are rough. For O in S16 54% of the rms force isn't harmonic at 100 K, so that element's motion is rough from there. No separate long-range electric term is added to the phonons, so the splitting of longitudinal from transverse optical modes is missing at Γ and rough near it.

## Local structure and the atoms' vibrations of polymorph S16

The phonons here are calculated in the learned interatomic potential that was used for the structure search.

Total scattering and X-ray absorption fine structure see distances between atoms, blurred by vibration. Neighbours tend to move together, so the blur is less than their separate motions would give. For two atoms joined by the unit vector d, the mean square relative displacement is σ² = d·U₁·d + d·U₂·d − 2⟨(d·u₁)(d·u₂)⟩, where U is an atom's own mean square displacement and the last term is summed over all the phonons with their phases.

### Polymorph S16

The phonons are the learned potential's, from a supercell of 3024 atoms and a mesh of 10×8×8 wave vectors. Distances are those of its static structure, with no thermal expansion.

#### Near contacts

Each row is a set of contacts that symmetry makes equal, in the first shell of its two elements. Two elements are listed if their shortest distance is within 1.25 times the larger of their nearest-neighbour distances. A shell ends at the widest gap in their distances that begins within 1.35 times the shortest. σ² is in Å². The last column is the share of the two atoms' separate motion at 300 K that their moving together removes.

| Pair | Length (Å) | In the primitive cell | σ² at 20 K | σ² at 100 K | σ² at 200 K | σ² at 300 K | σ² at 450 K | σ² at 600 K | Correlation |
| --- | --- | --- | --- | --- | --- | --- | --- | --- | --- |
| O–O | 1.206 | 1 | 0.0013 | 0.0013 | 0.0013 | 0.0013 | 0.0013 | 0.0014 | 99% |
| Cr–O | 1.545 | 1 | 0.0014 | 0.0014 | 0.0014 | 0.0014 | 0.0015 | 0.0016 | 94% |
| Ca–F | 2.196 | 1 | 0.0032 | 0.0034 | 0.0041 | 0.0051 | 0.0068 | 0.0087 | 78% |
| Ca–F | 2.215 | 1 | 0.0037 | 0.0038 | 0.0045 | 0.0057 | 0.0077 | 0.0099 | 77% |
| Ca–F | 2.242 | 1 | 0.0036 | 0.0039 | 0.0049 | 0.0062 | 0.0085 | 0.0110 | 72% |
| Ca–F | 2.250 | 1 | 0.0039 | 0.0040 | 0.0049 | 0.0063 | 0.0086 | 0.0111 | 65% |
| Ca–F | 2.252 | 1 | 0.0039 | 0.0041 | 0.0050 | 0.0064 | 0.0088 | 0.0113 | 75% |
| Ca–F | 2.271 | 1 | 0.0040 | 0.0043 | 0.0054 | 0.0069 | 0.0096 | 0.0123 | 70% |
| Ca–F | 2.293 | 1 | 0.0042 | 0.0045 | 0.0056 | 0.0073 | 0.0102 | 0.0132 | 64% |
| Ca–F | 2.302 | 1 | 0.0042 | 0.0045 | 0.0057 | 0.0074 | 0.0102 | 0.0133 | 68% |
| Ca–F | 2.306 | 1 | 0.0041 | 0.0044 | 0.0057 | 0.0074 | 0.0103 | 0.0134 | 56% |
| Ca–F | 2.331 | 1 | 0.0045 | 0.0049 | 0.0065 | 0.0086 | 0.0121 | 0.0157 | 59% |
| Ca–F | 2.333 | 1 | 0.0041 | 0.0045 | 0.0059 | 0.0078 | 0.0108 | 0.0141 | 57% |
| Ca–F | 2.343 | 1 | 0.0043 | 0.0048 | 0.0064 | 0.0085 | 0.0119 | 0.0155 | 51% |
| Ca–F | 2.343 | 1 | 0.0045 | 0.0049 | 0.0063 | 0.0083 | 0.0116 | 0.0151 | 60% |
| Ca–F | 2.344 | 1 | 0.0047 | 0.0051 | 0.0068 | 0.0090 | 0.0126 | 0.0164 | 63% |
| Ca–F | 2.403 | 1 | 0.0048 | 0.0055 | 0.0076 | 0.0103 | 0.0146 | 0.0191 | 47% |
| Ca–F | 2.415 | 1 | 0.0058 | 0.0069 | 0.0101 | 0.0140 | 0.0202 | 0.0265 | 54% |
| Ca–F | 2.435 | 1 | 0.0060 | 0.0073 | 0.0109 | 0.0151 | 0.0218 | 0.0287 | 39% |
| Ca–F | 2.443 | 1 | 0.0057 | 0.0066 | 0.0094 | 0.0129 | 0.0186 | 0.0244 | 41% |
| Ca–F | 2.447 | 1 | 0.0055 | 0.0065 | 0.0095 | 0.0131 | 0.0188 | 0.0247 | 36% |
| Ca–F | 2.459 | 1 | 0.0050 | 0.0058 | 0.0083 | 0.0112 | 0.0160 | 0.0210 | 43% |
| Ca–F | 2.503 | 1 | 0.0066 | 0.0083 | 0.0127 | 0.0178 | 0.0258 | 0.0340 | 31% |
| Ca–F | 2.560 | 1 | 0.0070 | 0.0093 | 0.0148 | 0.0210 | 0.0307 | 0.0405 | 23% |
| Cr–F | 1.789 | 1 | 0.0019 | 0.0019 | 0.0020 | 0.0022 | 0.0026 | 0.0032 | 88% |
| Cr–F | 1.819 | 1 | 0.0020 | 0.0020 | 0.0021 | 0.0024 | 0.0029 | 0.0035 | 88% |
| Cr–F | 1.846 | 1 | 0.0021 | 0.0021 | 0.0022 | 0.0024 | 0.0029 | 0.0035 | 86% |
| Cr–F | 1.850 | 1 | 0.0021 | 0.0021 | 0.0023 | 0.0025 | 0.0031 | 0.0038 | 89% |
| Cr–F | 1.873 | 1 | 0.0022 | 0.0022 | 0.0023 | 0.0026 | 0.0032 | 0.0039 | 82% |
| Cr–F | 1.903 | 1 | 0.0024 | 0.0024 | 0.0026 | 0.0030 | 0.0037 | 0.0046 | 84% |
| Cr–F | 1.919 | 1 | 0.0024 | 0.0024 | 0.0026 | 0.0030 | 0.0038 | 0.0048 | 83% |
| Cr–F | 1.920 | 1 | 0.0025 | 0.0025 | 0.0027 | 0.0031 | 0.0040 | 0.0050 | 81% |
| Cr–F | 1.947 | 1 | 0.0026 | 0.0027 | 0.0030 | 0.0035 | 0.0046 | 0.0057 | 77% |
| Cr–F | 1.956 | 1 | 0.0028 | 0.0029 | 0.0033 | 0.0040 | 0.0052 | 0.0066 | 78% |
| Cr–F | 2.045 | 1 | 0.0035 | 0.0037 | 0.0047 | 0.0060 | 0.0083 | 0.0107 | 72% |
| Ga–F | 1.806 | 1 | 0.0020 | 0.0020 | 0.0021 | 0.0023 | 0.0028 | 0.0034 | 87% |
| Ga–F | 1.817 | 1 | 0.0020 | 0.0020 | 0.0021 | 0.0024 | 0.0030 | 0.0036 | 86% |
| Ga–F | 1.829 | 1 | 0.0021 | 0.0022 | 0.0023 | 0.0026 | 0.0032 | 0.0040 | 87% |
| Ga–F | 1.863 | 1 | 0.0023 | 0.0023 | 0.0025 | 0.0030 | 0.0038 | 0.0047 | 83% |
| Ga–F | 1.877 | 1 | 0.0024 | 0.0025 | 0.0027 | 0.0032 | 0.0042 | 0.0052 | 82% |
| Ga–F | 1.883 | 1 | 0.0024 | 0.0024 | 0.0027 | 0.0033 | 0.0042 | 0.0053 | 82% |
| Ga–F | 1.893 | 1 | 0.0024 | 0.0025 | 0.0029 | 0.0035 | 0.0046 | 0.0058 | 82% |
| Ga–F | 1.911 | 1 | 0.0027 | 0.0027 | 0.0031 | 0.0037 | 0.0049 | 0.0061 | 76% |
| Ga–F | 1.926 | 1 | 0.0028 | 0.0029 | 0.0034 | 0.0041 | 0.0055 | 0.0070 | 76% |
| Ga–F | 1.960 | 1 | 0.0031 | 0.0032 | 0.0039 | 0.0048 | 0.0066 | 0.0084 | 75% |
| Ga–F | 1.992 | 1 | 0.0033 | 0.0035 | 0.0044 | 0.0056 | 0.0078 | 0.0100 | 65% |
| Ga–F | 1.995 | 1 | 0.0034 | 0.0036 | 0.0045 | 0.0057 | 0.0079 | 0.0102 | 70% |

Where a shell is narrow, a measurement sees its thermal σ² and the static variance of its lengths added together. By kind, and split at any gap of over 0.2 Å, these are:

| Pair | Contacts in the primitive cell | Mean length (Å) | Static variance (Å²) | Thermal σ² at 20 K (Å²) | At 300 K | Range of lengths (Å) | Range of σ² at 300 K |
| --- | --- | --- | --- | --- | --- | --- | --- |
| O–O | 1 | 1.206 | 0.0000 | 0.0013 | 0.0013 | 1.206 to 1.206 | 0.0013 to 0.0013 |
| Cr–O | 1 | 1.545 | 0.0000 | 0.0014 | 0.0014 | 1.545 to 1.545 | 0.0014 to 0.0014 |
| Ca–F | 22 | 2.349 | 0.0091 | 0.0047 | 0.0098 | 2.196 to 2.560 | 0.0051 to 0.0210 |
| Cr–F | 11 | 1.897 | 0.0047 | 0.0024 | 0.0032 | 1.789 to 2.045 | 0.0022 to 0.0060 |
| Ga–F | 12 | 1.896 | 0.0037 | 0.0026 | 0.0037 | 1.806 to 1.995 | 0.0023 to 0.0057 |

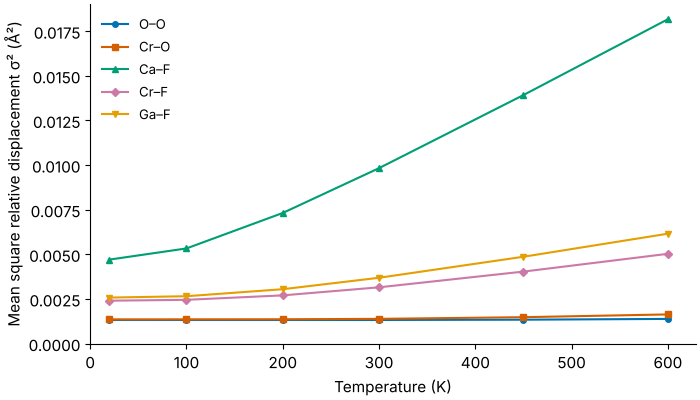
The mean σ² of each kind of near contact in S16. A stiff bond has a small value that rises slowly.

#### Pair distribution

Every pair within 13.5 Å adds a Gaussian of variance σ² at its distance. With ρᵢⱼ(r) the pairs of two elements per Å and per atom, each counted from both of its atoms, ρ the atoms per Å³ and w an element's weight, G(r) = Σ wᵢ·wⱼ·ρᵢⱼ(r)/(⟨w⟩²·r) − 4πr·ρ. Here ρ = 1/13.630. For X-rays w is taken as the atomic number, and for neutrons it is the natural element's scattering length in pymatgen's table. At 300 K, in 1/Å²:

| r (Å) | X-rays | neutrons |
| --- | --- | --- |
| 1.20 | −0.85 | −0.40 |
| 1.30 | −1.19 | −1.17 |
| 1.40 | −1.29 | −1.29 |
| 1.50 | −1.09 | −1.21 |
| 1.60 | −1.29 | −1.37 |
| 1.70 | −1.33 | −1.41 |
| 1.80 | 2.54 | 1.14 |
| 1.90 | 4.16 | 2.16 |
| 2.00 | 0.65 | −0.18 |
| 2.10 | −1.08 | −1.33 |
| 2.20 | −0.40 | −0.76 |
| 2.30 | 0.29 | −0.13 |
| 2.40 | 0.06 | 0.28 |
| 2.50 | −0.10 | 1.15 |
| 2.60 | −0.11 | 1.97 |
| 2.70 | −0.30 | 2.00 |
| 2.80 | −0.84 | 1.09 |
| 2.90 | −1.27 | 0.11 |
| 3.00 | −1.01 | −0.46 |
| 3.10 | −1.33 | −0.96 |
| 3.20 | −1.50 | −1.24 |
| 3.30 | −0.64 | −1.06 |
| 3.40 | 0.27 | −0.72 |
| 3.50 | 0.51 | −0.49 |
| 3.60 | 0.73 | −0.21 |
| 3.70 | 0.61 | 0.07 |
| 3.80 | 1.08 | 0.22 |
| 3.90 | 1.52 | 0.02 |
| 4.00 | 1.03 | −0.19 |
| 4.10 | 0.26 | −0.33 |
| 4.20 | −0.39 | −0.38 |
| 4.30 | −0.49 | −0.17 |
| 4.40 | −0.21 | 0.18 |
| 4.50 | 0.03 | 0.44 |
| 4.60 | 0.09 | 0.46 |
| 4.70 | 0.01 | 0.44 |
| 4.80 | −0.22 | 0.42 |
| 4.90 | −0.54 | 0.20 |
| 5.00 | −0.68 | −0.11 |
| 5.10 | −0.61 | −0.24 |
| 5.20 | −0.30 | −0.03 |
| 5.30 | 0.20 | 0.41 |
| 5.40 | 0.26 | 0.63 |
| 5.50 | −0.09 | 0.42 |
| 5.60 | −0.15 | 0.05 |
| 5.70 | −0.08 | −0.24 |
| 5.80 | −0.17 | −0.43 |
| 5.90 | −0.28 | −0.46 |
| 6.00 | −0.31 | −0.30 |
| 6.10 | 0.03 | −0.01 |
| 6.20 | 0.36 | 0.09 |
| 6.30 | 0.32 | −0.16 |
| 6.40 | −0.02 | −0.53 |
| 6.50 | −0.56 | −0.73 |
| 6.60 | −0.83 | −0.59 |
| 6.70 | −0.54 | −0.21 |
| 6.80 | 0.05 | 0.17 |
| 6.90 | 0.60 | 0.40 |
| 7.00 | 0.41 | 0.27 |
| 7.10 | −0.24 | −0.03 |
| 7.20 | −0.27 | −0.06 |
| 7.30 | 0.29 | 0.19 |
| 7.40 | 0.63 | 0.34 |
| 7.50 | 0.62 | 0.27 |
| 7.60 | 0.54 | 0.19 |
| 7.70 | 0.47 | 0.22 |
| 7.80 | 0.26 | 0.16 |
| 7.90 | −0.10 | −0.01 |
| 8.00 | −0.27 | −0.10 |

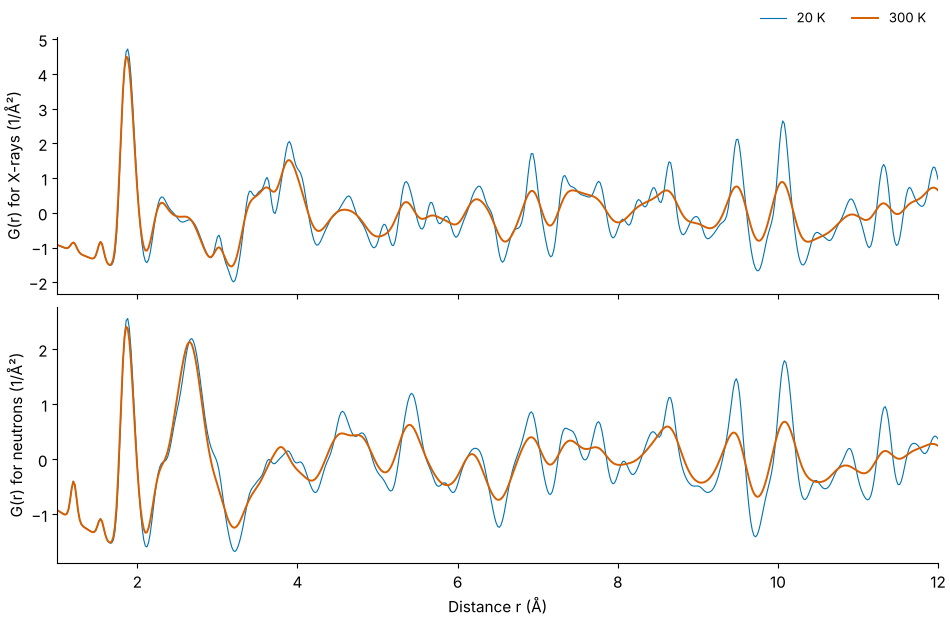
The reduced pair distribution function of S16 at 20 and 300 K, weighted for X-rays and for neutrons. The peaks' widths come from harmonic vibration alone, with no instrument's blur.

#### Kinetic energies and isotopes

An atom's kinetic energy K is half of its share of every mode's energy, and its mean force constant is its mass times its mean square angular frequency. K exceeds the classical 3kT/2 by an amount that, when hot, goes as the force constant over the mass, so among one element's sites the stiffest draws the heavy isotopes most. Modes too soft to count elsewhere are given their classical energy here. For a nominal isotope one unit heavier than the element's mean mass m, whether or not it has one, ln β = (K/kT − 3/2)/(m + 1), to first order in the mass. For the first site below at 300 K that is (57.637/25.852 − 1.5)/(16.00 + 1) = 42.91×10⁻³. Between two phases at equilibrium the difference of their 1000 ln β is the vibrational part of the fractionation, per thousand. In the heaviest elements the nucleus's size matters more.

| Element | Atoms | Nearest neighbour (Å) | K at 20 K (meV) | K at 300 K | K at 600 K | Force constant (N/m) | 1000 ln β at 300 K | At 600 K |
| --- | --- | --- | --- | --- | --- | --- | --- | --- |
| O | 1 | 1.206 | 31.739 | 57.637 | 90.753 | 408 | 42.91 | 15.02 |
| O | 1 | 1.206 | 31.732 | 57.590 | 90.720 | 407 | 42.81 | 14.98 |
| O | 1 | 1.545 | 40.119 | 56.778 | 88.254 | 293 | 40.96 | 12.17 |
| F | 1 | 1.789 | 30.237 | 48.442 | 82.767 | 162 | 18.69 | 5.04 |
| F | 1 | 1.920 | 28.774 | 46.796 | 81.769 | 129 | 15.51 | 4.07 |
| F | 1 | 1.911 | 28.306 | 46.370 | 81.524 | 121 | 14.68 | 3.84 |
| F | 1 | 1.850 | 31.024 | 48.402 | 82.685 | 158 | 18.61 | 4.96 |
| F | 1 | 1.863 | 31.721 | 48.779 | 82.901 | 165 | 19.34 | 5.17 |
| F | 1 | 1.956 | 30.595 | 47.563 | 82.171 | 142 | 16.99 | 4.46 |
| F | 1 | 1.877 | 29.792 | 47.195 | 81.977 | 136 | 16.28 | 4.28 |
| F | 1 | 1.926 | 28.114 | 46.177 | 81.411 | 118 | 14.31 | 3.73 |
| F | 1 | 1.819 | 31.370 | 48.843 | 82.946 | 167 | 19.47 | 5.21 |
| F | 1 | 1.883 | 30.618 | 48.242 | 82.606 | 156 | 18.31 | 4.88 |
| F | 1 | 1.846 | 29.786 | 47.921 | 82.435 | 151 | 17.69 | 4.72 |
| F | 1 | 1.873 | 30.030 | 47.760 | 82.333 | 147 | 17.37 | 4.62 |
| F | 1 | 1.947 | 31.147 | 47.815 | 82.301 | 145 | 17.48 | 4.59 |
| F | 1 | 1.829 | 29.162 | 47.440 | 82.150 | 141 | 16.76 | 4.44 |
| F | 1 | 1.817 | 28.414 | 47.423 | 82.180 | 143 | 16.72 | 4.47 |
| F | 1 | 1.903 | 32.343 | 48.642 | 82.770 | 160 | 19.08 | 5.04 |
| F | 1 | 1.806 | 28.454 | 47.726 | 82.379 | 149 | 17.31 | 4.66 |
| F | 1 | 2.045 | 26.844 | 45.588 | 81.093 | 108 | 13.17 | 3.42 |
| Ca | 1 | 2.215 | 21.659 | 43.502 | 79.992 | 156 | 4.45 | 1.15 |
| Ca | 1 | 2.242 | 20.305 | 42.738 | 79.586 | 130 | 3.73 | 0.96 |
| Ca | 1 | 2.196 | 20.396 | 42.915 | 79.684 | 137 | 3.90 | 1.00 |
| Cr | 1 | 1.846 | 33.149 | 50.012 | 83.597 | 512 | 8.20 | 2.20 |
| Cr | 1 | 1.545 | 36.065 | 53.174 | 85.695 | 707 | 10.51 | 2.97 |
| Ga | 1 | 1.829 | 23.991 | 45.137 | 80.904 | 377 | 3.48 | 0.92 |
| Ga | 1 | 1.806 | 24.076 | 45.214 | 80.953 | 383 | 3.52 | 0.93 |

### Limits

As a test, six supercells were drawn from the harmonic phonons' own distribution of displacements, with zero-point motion. This is the rms force that the harmonic constants miss in them, as a share of the whole, at the first of 100, 300 and 600 K where it passes 40%. The test's supercell is smaller than the phonons', and has harmonic constants of its own. A large share need not shift an element's mean frequency much.

| T (K) | All atoms of S16 | O | F | Ca | Cr | Ga |
| --- | --- | --- | --- | --- | --- | --- |
| 100 | 38% | 54% | 19% | 21% | 18% | 23% |
| 300 | 64% | 85% | 26% | 29% | 27% | 29% |

The motion is harmonic, so the peaks are symmetric. These values have no error bar of their own. The potential has no spins, so magnetic order, its heat capacity and its coupling to the lattice are left out. In S16 64% of the rms force at 300 K isn't harmonic, so its values at that temperature and above are rough. For O in S16 54% of the rms force isn't harmonic at 100 K, so that element's motion is rough from there. No separate long-range electric term is added to the phonons, so the splitting of longitudinal from transverse optical modes is missing at Γ and rough near it.

## Optical properties of Ca3Cr2Ga2O3F18 in polymorph S16

It is one ordered structure, in space group P1.

#### Set-up

The cell has 28 atoms, and these vectors in Å, which fix the axes x, y and z and all fractional coordinates: a₁ = (6.9349, 0.0229, -0.0165); a₂ = (-2.9448, 6.5967, -0.0456); a₃ = (-2.4175, -1.1916, 8.2241). The ground state is that of r²SCAN+rVV10 in VASP, at 600 eV on a 3×3×2 mesh, with 228 valence electrons. A Hubbard U − J of 2.2 eV on the d shell of Cr is added, as calculated in VASP for this composition, chosen within the range tried to match HSE06's moment, and the structure is kept as it was relaxed, without a U and with the relaxation's own spins. The spins are in the lowest collinear order that was found for a cell of 28 atoms, with all parallel.

```
       N       E                     dE             d eps       ncg     rms          rms(c)
DAV:   1     0.607683262538E+04    0.60768E+04   -0.10910E+05  5984   0.215E+03
DAV:   2     0.108739108331E+04   -0.49894E+04   -0.48123E+04  7800   0.112E+03
DAV:   3    -0.156816984326E+03   -0.12442E+04   -0.11638E+04 10552   0.564E+02
DAV:   4    -0.345445968194E+03   -0.18863E+03   -0.18370E+03 11520   0.265E+02
DAV:   5    -0.362104865805E+03   -0.16659E+02   -0.16265E+02 11520   0.888E+01
DAV:   6    -0.364304924232E+03   -0.22001E+01   -0.21515E+01 11448   0.280E+01    0.545E+01
DAV:   7    -0.246805565806E+03    0.11750E+03   -0.18658E+02 10344   0.889E+01    0.340E+01
DAV:   8    -0.243383330604E+03    0.34222E+01   -0.93469E+01 11208   0.526E+01    0.424E+01
DAV:   9    -0.236912453082E+03    0.64709E+01   -0.70081E+01 11120   0.334E+01    0.275E+01
DAV:  10    -0.238840782072E+03   -0.19283E+01   -0.40865E+00 10536   0.164E+01    0.219E+01
DAV:  11    -0.240247717671E+03   -0.14069E+01   -0.54384E+00 10504   0.199E+01    0.128E+01
DAV:  12    -0.240388243294E+03   -0.14053E+00   -0.21326E+00 11056   0.128E+01    0.767E+00
DAV:  13    -0.240404217385E+03   -0.15974E-01   -0.10383E+00 10424   0.149E+01    0.198E+00
DAV:  14    -0.240428453250E+03   -0.24236E-01   -0.13237E-01 11192   0.404E+00    0.104E+00
DAV:  15    -0.240420522643E+03    0.79306E-02   -0.28895E-02 10848   0.203E+00    0.887E-01
DAV:  16    -0.240414439167E+03    0.60835E-02   -0.12985E-02 11080   0.123E+00    0.780E-01
DAV:  17    -0.240406918126E+03    0.75210E-02   -0.10254E-02 10464   0.174E+00    0.371E-01
DAV:  18    -0.240405449811E+03    0.14683E-02   -0.81547E-03 11136   0.682E-01    0.315E-01
DAV:  19    -0.240404252411E+03    0.11974E-02   -0.12390E-03 11344   0.402E-01    0.288E-01
DAV:  20    -0.240402471930E+03    0.17805E-02   -0.12437E-03 10656   0.618E-01    0.214E-01
DAV:  21    -0.240401378787E+03    0.10931E-02   -0.16398E-03 10568   0.673E-01    0.105E-01
DAV:  22    -0.240401124620E+03    0.25417E-03   -0.11383E-03 11048   0.362E-01    0.566E-02
DAV:  23    -0.240401091596E+03    0.33024E-04   -0.18403E-04  9352   0.125E-01    0.468E-02
DAV:  24    -0.240400954156E+03    0.13744E-03   -0.87857E-05  6872   0.256E-01    0.250E-02
DAV:  25    -0.240400993740E+03   -0.39584E-04   -0.19907E-04  8848   0.724E-02    0.131E-02
DAV:  26    -0.240400987178E+03    0.65621E-05   -0.60451E-06  4872   0.734E-02
   1 F= -.24040099E+03 E0= -.24040099E+03  d E =-.440072E-45  mag=     6.0004
```

Its density was then held while many empty bands were found on other meshes. ε₂ is the sum of the squared dipoles of all the vertical transitions at each energy, broadened by Gaussians of 0.1 eV, since tetrahedra need too much memory in so large a cell. This treats electrons and holes as independent, so it has no excitons, no local fields and no transitions that need a phonon. These are the optical run's main settings.

```
ENCUT = 600
NBANDS = 235
ISMEAR = 0
SIGMA = 0.1
ISPIN = 2
LDAU = True
LDAUL = -1 -1 -1 2 -1
LDAUU = 0.0 0.0 0.0 2.2 0.0
METAGGA = R2SCAN
LUSE_VDW = True
BPARAM = 11.95
CPARAM = 0.0093
ICHARG = 11
LOPTICS = True
OMEGAMAX = 120
NEDOS = 12001
CSHIFT = 1e-06
```

#### Convergence

On the 4×3×2 mesh VASP's real part begins with the static tensor:

```
  frequency dependent      REAL DIELECTRIC FUNCTION (independent particle, no local field effects) density-density
     E(ev)        X           Y           Z
    0.000000    2.432184    2.310268    2.240415
```

On the 5×4×3 mesh VASP's real part begins with the static tensor:

```
  frequency dependent      REAL DIELECTRIC FUNCTION (independent particle, no local field effects) density-density
     E(ev)        X           Y           Z
    0.000000    2.432289    2.310271    2.240363
```

| Mesh | Distinct points | Bands | Complete to (eV) | Least direct gap (eV) | ε₁(0) along x | Along y | Along z | Mean |
| --- | --- | --- | --- | --- | --- | --- | --- | --- |
| 4×3×2 | 14 | 240 | 27.66 | 1.460 | 2.432 | 2.310 | 2.240 | 2.327 |
| 5×4×3 | 31 | 240 | 27.75 | 1.461 | 2.432 | 2.310 | 2.240 | 2.328 |

A run is complete up to its top band's lowest level, measured from the valence top. VASP rounds the number of bands up to suit its processors, so two meshes can have unlike numbers. The finer mesh is the one used from here on. As a check, the static limit was also summed directly from the dipoles at the mesh's points, as ε = 1 + (8π e²/V) Σ w r²/ΔE, where r² is the squared dipole as a mean over x, y and z, with e² = 14.400 eV Å, V = 376.09 Å³ and w each point's weight with its spins. That gives 2.327, against 2.328 from VASP. Up to 25 eV, where both runs are complete, this sum is 2.172 on the coarser mesh and 2.172 on the finer. The table shows how this sum and the oscillator strengths build up with the transitions' energy.

| Up to (eV) | ε₁(0) so far | Electrons' worth of strength |
| --- | --- | --- |
| 2 | 1.024 | 0.02 |
| 3 | 1.028 | 0.02 |
| 4 | 1.054 | 0.12 |
| 5 | 1.117 | 0.46 |
| 6 | 1.175 | 0.94 |
| 7 | 1.248 | 1.80 |
| 8 | 1.379 | 3.85 |
| 9 | 1.499 | 6.20 |
| 10 | 1.567 | 7.87 |
| 12 | 1.714 | 12.81 |
| 14 | 1.836 | 18.33 |
| 16 | 1.913 | 23.07 |
| 18 | 1.975 | 27.94 |
| 20 | 2.040 | 34.37 |
| 22 | 2.102 | 41.78 |
| 24 | 2.151 | 48.89 |
| 26 | 2.191 | 55.62 |
| 28 | 2.248 | 67.23 |
| 30 | 2.295 | 77.85 |
| all | 2.327 | 90.83 |

A complete set of bands would give about the cell's 228 electrons, so 137 are missing, all in transitions above 27.75 eV. One electron's strength at the energy ΔE adds (4π e² ħ²/mV)/ΔE² = 3.67 eV²/ΔE² to the static permittivity. So the permittivity here is too low, by at most 137 × 3.67/27.75² = 0.65, and by less as far as those transitions lie higher.

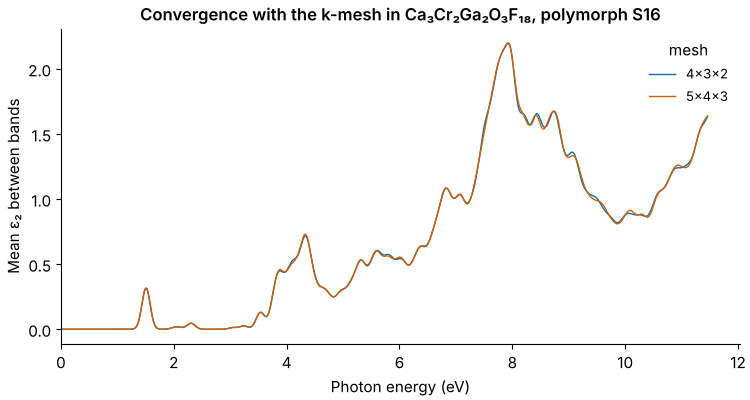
The mean ε₂ of transitions between bands on each k-mesh, as calculated, with no shift and no further smoothing.

#### The gap

The band edges were sought on the finer mesh and in a further run at the held density, at Γ and at the points where the band edges lay without a U. These are VASP's levels in eV round the gap, where the edges and the least direct gap lie.

```
 spin component 1
 k-point     2 :      -0.5000    0.0000    0.0000
  band No.  band energies     occupation
    116       0.7862      1.00000
    117       0.8105      1.00000
    118       2.2801      0.00000
    119       2.2974      0.00000
 spin component 1
 k-point     1 :       0.0000    0.5000    0.0000
  band No.  band energies     occupation
    116       0.7760      1.00000
    117       0.8051      1.00000
    118       2.2662      0.00000
    119       2.3038      0.00000
```

So r²SCAN+rVV10+U has the valence top at (-0.5, 0, 0), spin 1 and the conduction bottom at (0, 0.5, 0), spin 1, and its gap is 2.2662 − 0.8105 = 1.456 eV. The least direct gap is 1.461 eV, at (0, 0.5, 0), spin 1.

A semilocal functional tends to make gaps too narrow, so the levels were calculated again in the hybrid HSE06, with no U. A gap needs fewer k-points than a spectrum does. It was run at 500 eV on a 2×2×2 mesh, with the points where the band edges lay without a U added at no weight where the mesh lacks them. r²SCAN+U was run first with the same settings and no rVV10, to give the starting orbitals and a gap to compare with.

```
 spin component 1
 k-point     1 :       0.0000    0.0000    0.0000
  band No.  band energies     occupation
    116       0.7808      1.00000
    117       0.8135      1.00000
    118       2.2838      0.00000
    119       2.3111      0.00000
 k-point     2 :       0.5000    0.0000    0.0000
  band No.  band energies     occupation
    116       0.7916      1.00000
    117       0.8161      1.00000
    118       2.2846      0.00000
    119       2.3021      0.00000
 k-point     3 :       0.0000    0.5000    0.0000
  band No.  band energies     occupation
    116       0.7814      1.00000
    117       0.8103      1.00000
    118       2.2709      0.00000
    119       2.3082      0.00000
 k-point     4 :       0.5000    0.5000    0.0000
  band No.  band energies     occupation
    116       0.7901      1.00000
    117       0.8146      1.00000
    118       2.2797      0.00000
    119       2.2944      0.00000
 k-point     5 :       0.0000    0.0000    0.5000
  band No.  band energies     occupation
    116       0.7815      1.00000
    117       0.8145      1.00000
    118       2.2790      0.00000
    119       2.3058      0.00000
 k-point     6 :       0.5000    0.0000    0.5000
  band No.  band energies     occupation
    116       0.7916      1.00000
    117       0.8173      1.00000
    118       2.2768      0.00000
    119       2.3036      0.00000
 k-point     7 :       0.0000    0.5000    0.5000
  band No.  band energies     occupation
    116       0.7813      1.00000
    117       0.8119      1.00000
    118       2.2758      0.00000
    119       2.3080      0.00000
 k-point     8 :       0.5000    0.5000    0.5000
  band No.  band energies     occupation
    116       0.7902      1.00000
    117       0.8165      1.00000
    118       2.2854      0.00000
    119       2.2961      0.00000
 spin component 2
 k-point     1 :       0.0000    0.0000    0.0000
  band No.  band energies     occupation
    110      -1.3823      1.00000
    111      -1.2188      1.00000
    112       3.3617      0.00000
    113       3.4024      0.00000
 k-point     2 :       0.5000    0.0000    0.0000
  band No.  band energies     occupation
    110      -1.4179      1.00000
    111      -1.2999      1.00000
    112       3.3606      0.00000
    113       3.4103      0.00000
 k-point     3 :       0.0000    0.5000    0.0000
  band No.  band energies     occupation
    110      -1.3695      1.00000
    111      -1.2765      1.00000
    112       3.3491      0.00000
    113       3.4046      0.00000
 k-point     4 :       0.5000    0.5000    0.0000
  band No.  band energies     occupation
    110      -1.4473      1.00000
    111      -1.2049      1.00000
    112       3.3566      0.00000
    113       3.4054      0.00000
 k-point     5 :       0.0000    0.0000    0.5000
  band No.  band energies     occupation
    110      -1.3747      1.00000
    111      -1.2174      1.00000
    112       3.3581      0.00000
    113       3.3989      0.00000
 k-point     6 :       0.5000    0.0000    0.5000
  band No.  band energies     occupation
    110      -1.4212      1.00000
    111      -1.3058      1.00000
    112       3.3573      0.00000
    113       3.4093      0.00000
 k-point     7 :       0.0000    0.5000    0.5000
  band No.  band energies     occupation
    110      -1.3677      1.00000
    111      -1.2808      1.00000
    112       3.3527      0.00000
    113       3.4042      0.00000
 k-point     8 :       0.5000    0.5000    0.5000
  band No.  band energies     occupation
    110      -1.4486      1.00000
    111      -1.2062      1.00000
    112       3.3605      0.00000
    113       3.4061      0.00000
```

Its gap is 2.2709 − 0.8173 = 1.454 eV, and its least direct gap among these few points 1.460 eV. The hybrid then took these settings and cycles.

```
ENCUT = 500
NBANDS = 124
ISPIN = 2
GGA = PE
LHFCALC = True
HFSCREEN = 0.20787
PRECFOCK = Fast
```

```
       N       E                     dE             d eps       ncg     rms          rms(c)
DAV:   1    -0.219012727893E+03   -0.21901E+03   -0.23932E+00  7076   0.202E+01    0.212E+00
DAV:   2    -0.219067461961E+03   -0.54734E-01   -0.56113E-01  7032   0.925E+00    0.213E+00
DAV:   3    -0.219074407452E+03   -0.69455E-02   -0.10500E-01  7712   0.291E+00    0.191E+00
DAV:   4    -0.219074496588E+03   -0.89135E-04   -0.18270E-02  6008   0.145E+00    0.150E+00
DAV:   5    -0.219074278599E+03    0.21799E-03   -0.46875E-03  5000   0.860E-01    0.117E+00
DAV:   6    -0.219073822435E+03    0.45616E-03   -0.99117E-04  2928   0.562E-01    0.891E-01
DAV:   7    -0.219073632159E+03    0.19028E-03   -0.73347E-04  2460   0.379E-01
   1 F= -.21907363E+03 E0= -.21907363E+03  d E =-.643936E-47  mag=     6.0000
```

These are its levels at every point that was run.

```
 spin component 1
 k-point     1 :       0.0000    0.0000    0.0000
  band No.  band energies     occupation
    116      -0.2720      1.00000
    117      -0.2440      1.00000
    118       2.7680      0.00000
    119       2.8011      0.00000
 k-point     2 :       0.5000    0.0000    0.0000
  band No.  band energies     occupation
    116      -0.2633      1.00000
    117      -0.2428      1.00000
    118       2.7690      0.00000
    119       2.7932      0.00000
 k-point     3 :       0.0000    0.5000    0.0000
  band No.  band energies     occupation
    116      -0.2724      1.00000
    117      -0.2468      1.00000
    118       2.7530      0.00000
    119       2.7981      0.00000
 k-point     4 :       0.5000    0.5000    0.0000
  band No.  band energies     occupation
    116      -0.2647      1.00000
    117      -0.2444      1.00000
    118       2.7610      0.00000
    119       2.7848      0.00000
 k-point     5 :       0.0000    0.0000    0.5000
  band No.  band energies     occupation
    116      -0.2710      1.00000
    117      -0.2441      1.00000
    118       2.7621      0.00000
    119       2.7954      0.00000
 k-point     6 :       0.5000    0.0000    0.5000
  band No.  band energies     occupation
    116      -0.2630      1.00000
    117      -0.2417      1.00000
    118       2.7610      0.00000
    119       2.7934      0.00000
 k-point     7 :       0.0000    0.5000    0.5000
  band No.  band energies     occupation
    116      -0.2716      1.00000
    117      -0.2463      1.00000
    118       2.7589      0.00000
    119       2.7985      0.00000
 k-point     8 :       0.5000    0.5000    0.5000
  band No.  band energies     occupation
    116      -0.2647      1.00000
    117      -0.2420      1.00000
    118       2.7690      0.00000
    119       2.7858      0.00000
 spin component 2
 k-point     1 :       0.0000    0.0000    0.0000
  band No.  band energies     occupation
    110      -2.4810      1.00000
    111      -2.2975      1.00000
    112       3.6753      0.00000
    113       3.7053      0.00000
 k-point     2 :       0.5000    0.0000    0.0000
  band No.  band energies     occupation
    110      -2.5145      1.00000
    111      -2.3741      1.00000
    112       3.6705      0.00000
    113       3.7129      0.00000
 k-point     3 :       0.0000    0.5000    0.0000
  band No.  band energies     occupation
    110      -2.4711      1.00000
    111      -2.3521      1.00000
    112       3.6616      0.00000
    113       3.7076      0.00000
 k-point     4 :       0.5000    0.5000    0.0000
  band No.  band energies     occupation
    110      -2.5487      1.00000
    111      -2.2859      1.00000
    112       3.6675      0.00000
    113       3.7071      0.00000
 k-point     5 :       0.0000    0.0000    0.5000
  band No.  band energies     occupation
    110      -2.4717      1.00000
    111      -2.2965      1.00000
    112       3.6704      0.00000
    113       3.7029      0.00000
 k-point     6 :       0.5000    0.0000    0.5000
  band No.  band energies     occupation
    110      -2.5155      1.00000
    111      -2.3816      1.00000
    112       3.6659      0.00000
    113       3.7131      0.00000
 k-point     7 :       0.0000    0.5000    0.5000
  band No.  band energies     occupation
    110      -2.4704      1.00000
    111      -2.3545      1.00000
    112       3.6651      0.00000
    113       3.7074      0.00000
 k-point     8 :       0.5000    0.5000    0.5000
  band No.  band energies     occupation
    110      -2.5487      1.00000
    111      -2.2864      1.00000
    112       3.6714      0.00000
    113       3.7084      0.00000
```

The valence top lies at (0.5, 0, 0.5) in spin 1 and the conduction bottom at (0, 0.5, 0) in spin 1, so the gap is 2.7530 − (-0.2417) = 2.995 eV. Among these points the least direct gap is 3.000 eV, at (0, 0.5, 0). At the same settings the hybrid thus changes the gap by +1.541 eV. Those settings, with no rVV10, a lower cutoff and fewer points, take the gap from r²SCAN+rVV10+U's 1.456 to 1.454 eV, which no error bar here covers. Against the gap of the spectrum's own bands, HSE06's lies 2.9947 − 1.4557 = 1.5390 eV higher. Moving all their empty levels up by that puts their least direct gap at 1.461 + 1.539 = 3.00 eV.

These are the gaps within each spin, from the levels of those two runs.

| Spin | r²SCAN+U (eV) | HSE06 (eV) | Change |
| --- | --- | --- | --- |
| 1 | 1.454 | 2.995 | +1.541 |
| 2 | 4.554 | 5.947 | +1.393 |

For an error bar both were run again on a 2×2×1 mesh. First r²SCAN+U, then HSE06:

```
 spin component 1
 k-point     2 :       0.5000    0.0000    0.0000
  band No.  band energies     occupation
    116       0.7905      1.00000
    117       0.8152      1.00000
    118       2.2830      0.00000
    119       2.3013      0.00000
 spin component 1
 k-point     3 :       0.0000    0.5000    0.0000
  band No.  band energies     occupation
    116       0.7803      1.00000
    117       0.8093      1.00000
    118       2.2702      0.00000
    119       2.3066      0.00000
```

```
 spin component 1
 k-point     2 :       0.5000    0.0000    0.0000
  band No.  band energies     occupation
    116      -0.2658      1.00000
    117      -0.2451      1.00000
    118       2.7708      0.00000
    119       2.7945      0.00000
 spin component 1
 k-point     3 :       0.0000    0.5000    0.0000
  band No.  band energies     occupation
    116      -0.2749      1.00000
    117      -0.2492      1.00000
    118       2.7551      0.00000
    119       2.7991      0.00000
```

Here the gaps are 2.2702 − 0.8152 = 1.455 eV and 2.7551 − (-0.2451) = 3.000 eV, so the hybrid's change is +1.545 eV. HSE06's gaps on the two meshes differ by |2.9947 − 3.0002| = 0.0055 eV.

Spin–orbit coupling was left out, since without a U no p, d or f shell of arsenic or a heavier element makes up 5% of either band edge.

#### Which transitions are allowed

A transition's oscillator strength along an axis is f = ΔE |r|² / (ħ²/2m), with r the dipole between its two states, read from VASP's file WAVEDER. It is added up over degenerate levels, for one spin. ħ²/2m is 3.810 eV Å². Here and below, physical constants are CODATA's. V1 is the highest filled band and C1 the lowest empty one. Here a transition counts as allowed if f reaches 0.05 along some axis, as forbidden if it stays under 0.001, and as weak in between. These are the lowest at the points of the further run, among those from at most the 11 highest filled bands to at most the 7 lowest empty ones, with r²SCAN+rVV10+U's own energies.

At (0, 0.5, 0):

| ΔE (eV) | Spin | From | To | r² along x, y, z (Å²) | f along x | f along y | f along z | Kind |
| --- | --- | --- | --- | --- | --- | --- | --- | --- |
| 1.461 | 1 | V1 (O p 96%) | C1 (Cr d 63% and O p 29%) | 0.0006, 0.0006, 0.0004 | 0.0002 | 0.0002 | 0.0002 | forbidden |
| 1.490 | 1 | V2 (O p 97%) | C1 (Cr d 63% and O p 29%) | 0.0006, 0.0000, 0.0001 | 0.0003 | 0.0000 | 0.0000 | forbidden |
| 1.499 | 1 | V1 (O p 96%) | C2 (Cr d 62% and O p 30%) | 0.0011, 0.0000, 0.0008 | 0.0004 | 0.0000 | 0.0003 | forbidden |
| 1.528 | 1 | V2 (O p 97%) | C2 (Cr d 62% and O p 30%) | 0.0323, 0.0551, 0.0162 | 0.0129 | 0.0221 | 0.0065 | weak |
| 2.006 | 1 | V3 (Cr d 71% and F p 28%) | C1 (Cr d 63% and O p 29%) | 0.0001, 0.0004, 0.0019 | 0.0001 | 0.0002 | 0.0010 | forbidden |
| 2.044 | 1 | V3 (Cr d 71% and F p 28%) | C2 (Cr d 62% and O p 30%) | 0.0000, 0.0013, 0.0003 | 0.0000 | 0.0007 | 0.0002 | forbidden |
| 2.108 | 1 | V4 (Cr d 74% and F p 24%) | C1 (Cr d 63% and O p 29%) | 0.0001, 0.0010, 0.0002 | 0.0001 | 0.0006 | 0.0001 | forbidden |
| 2.146 | 1 | V4 (Cr d 74% and F p 24%) | C2 (Cr d 62% and O p 30%) | 0.0007, 0.0001, 0.0013 | 0.0004 | 0.0001 | 0.0008 | forbidden |
| 2.283 | 1 | V5 (Cr d 75% and F p 23%) | C1 (Cr d 63% and O p 29%) | 0.0000, 0.0074, 0.0081 | 0.0000 | 0.0044 | 0.0049 | weak |
| 2.321 | 1 | V5 (Cr d 75% and F p 23%) | C2 (Cr d 62% and O p 30%) | 0.0001, 0.0009, 0.0028 | 0.0001 | 0.0005 | 0.0017 | weak |
| 3.031 | 1 | V6 (Cr d 59% and F p 39%) | C1 (Cr d 63% and O p 29%) | 0.0000, 0.0010, 0.0001 | 0.0000 | 0.0008 | 0.0001 | forbidden |
| 3.068 | 1 | V6 (Cr d 59% and F p 39%) | C2 (Cr d 62% and O p 30%) | 0.0019, 0.0007, 0.0006 | 0.0015 | 0.0006 | 0.0005 | weak |

At (-0.5, 0, 0):

| ΔE (eV) | Spin | From | To | r² along x, y, z (Å²) | f along x | f along y | f along z | Kind |
| --- | --- | --- | --- | --- | --- | --- | --- | --- |
| 1.470 | 1 | V1 (O p 96%) | C1 (Cr d 62% and O p 29%) | 0.0030, 0.0022, 0.0014 | 0.0011 | 0.0008 | 0.0005 | weak |
| 1.487 | 1 | V1 (O p 96%) | C2 (Cr d 63% and O p 29%) | 0.0268, 0.0013, 0.0008 | 0.0105 | 0.0005 | 0.0003 | weak |
| 1.494 | 1 | V2 (O p 96%) | C1 (Cr d 62% and O p 29%) | 0.0158, 0.0151, 0.0042 | 0.0062 | 0.0059 | 0.0016 | weak |
| 1.511 | 1 | V2 (O p 96%) | C2 (Cr d 63% and O p 29%) | 0.0339, 0.0188, 0.0043 | 0.0134 | 0.0075 | 0.0017 | weak |
| 2.017 | 1 | V3 (Cr d 71% and F p 28%) | C1 (Cr d 62% and O p 29%) | 0.0000, 0.0020, 0.0049 | 0.0000 | 0.0010 | 0.0026 | weak |
| 2.034 | 1 | V3 (Cr d 71% and F p 28%) | C2 (Cr d 63% and O p 29%) | 0.0000, 0.0000, 0.0001 | 0.0000 | 0.0000 | 0.0001 | forbidden |
| 2.107 | 1 | V4 (Cr d 73% and F p 25%) | C1 (Cr d 62% and O p 29%) | 0.0000, 0.0001, 0.0001 | 0.0000 | 0.0001 | 0.0001 | forbidden |
| 2.125 | 1 | V4 (Cr d 73% and F p 25%) | C2 (Cr d 63% and O p 29%) | 0.0013, 0.0008, 0.0011 | 0.0007 | 0.0004 | 0.0006 | forbidden |
| 2.324 | 1 | V5 (Cr d 77% and F p 22%) | C1 (Cr d 62% and O p 29%) | 0.0006, 0.0044, 0.0073 | 0.0004 | 0.0027 | 0.0045 | weak |
| 2.341 | 1 | V5 (Cr d 77% and F p 22%) | C2 (Cr d 63% and O p 29%) | 0.0002, 0.0005, 0.0000 | 0.0001 | 0.0003 | 0.0000 | forbidden |
| 3.053 | 1 | V6 (Cr d 60% and F p 39%) | C1 (Cr d 62% and O p 29%) | 0.0001, 0.0020, 0.0004 | 0.0001 | 0.0016 | 0.0003 | weak |
| 3.071 | 1 | V6 (Cr d 60% and F p 39%) | C2 (Cr d 63% and O p 29%) | 0.0001, 0.0012, 0.0006 | 0.0001 | 0.0010 | 0.0005 | forbidden |

At Γ:

| ΔE (eV) | Spin | From | To | r² along x, y, z (Å²) | f along x | f along y | f along z | Kind |
| --- | --- | --- | --- | --- | --- | --- | --- | --- |
| 1.471 | 1 | V1 (O p 96%) | C1 (Cr d 63% and O p 29%) | 0.0008, 0.0015, 0.0004 | 0.0003 | 0.0006 | 0.0001 | forbidden |
| 1.498 | 1 | V1 (O p 96%) | C2 (Cr d 62% and O p 30%) | 0.0002, 0.0042, 0.0004 | 0.0001 | 0.0016 | 0.0001 | weak |
| 1.504 | 1 | V2 (O p 96%) | C1 (Cr d 63% and O p 29%) | 0.0002, 0.0009, 0.0001 | 0.0001 | 0.0003 | 0.0001 | forbidden |
| 1.532 | 1 | V2 (O p 96%) | C2 (Cr d 62% and O p 30%) | 0.0303, 0.0422, 0.0168 | 0.0122 | 0.0169 | 0.0067 | weak |
| 2.022 | 1 | V3 (Cr d 71% and F p 28%) | C1 (Cr d 63% and O p 29%) | 0.0000, 0.0012, 0.0040 | 0.0000 | 0.0006 | 0.0021 | weak |
| 2.049 | 1 | V3 (Cr d 71% and F p 28%) | C2 (Cr d 62% and O p 30%) | 0.0000, 0.0005, 0.0015 | 0.0000 | 0.0003 | 0.0008 | forbidden |
| 2.122 | 1 | V4 (Cr d 74% and F p 24%) | C1 (Cr d 63% and O p 29%) | 0.0002, 0.0001, 0.0017 | 0.0001 | 0.0001 | 0.0009 | forbidden |
| 2.150 | 1 | V4 (Cr d 74% and F p 24%) | C2 (Cr d 62% and O p 30%) | 0.0009, 0.0008, 0.0000 | 0.0005 | 0.0005 | 0.0000 | forbidden |
| 2.323 | 1 | V5 (Cr d 77% and F p 22%) | C1 (Cr d 63% and O p 29%) | 0.0005, 0.0058, 0.0024 | 0.0003 | 0.0035 | 0.0015 | weak |
| 2.350 | 1 | V5 (Cr d 77% and F p 22%) | C2 (Cr d 62% and O p 30%) | 0.0010, 0.0003, 0.0025 | 0.0006 | 0.0002 | 0.0015 | weak |
| 3.042 | 1 | V6 (Cr d 59% and F p 40%) | C1 (Cr d 63% and O p 29%) | 0.0003, 0.0035, 0.0000 | 0.0003 | 0.0028 | 0.0000 | weak |
| 3.069 | 1 | V6 (Cr d 59% and F p 40%) | C2 (Cr d 62% and O p 30%) | 0.0016, 0.0000, 0.0004 | 0.0013 | 0.0000 | 0.0003 | weak |

The lowest transition, at (0, 0.5, 0), goes from O p 96% to Cr d 63% and O p 29%. It is forbidden. None of the transitions listed is allowed.

#### The spectrum

These are rows of VASP's imaginary part, every 0.1 eV and then every 0.5, on the 5×4×3 mesh, from just under the gap, before any shift.

```
  frequency dependent IMAGINARY DIELECTRIC FUNCTION (independent particle, no local field effects) density-density
     E(ev)      X         Y         Z
    1.200000    0.000066    0.000040    0.000013
    1.300000    0.008319    0.005331    0.001795
    1.400000    0.159410    0.112325    0.037513
    1.500000    0.463858    0.363338    0.120375
    1.600000    0.202954    0.175473    0.057807
    1.700000    0.013105    0.012327    0.004052
    1.800000    0.000132    0.000228    0.000283
    1.900000    0.000366    0.003132    0.007177
    2.000000    0.003171    0.014231    0.031233
    2.100000    0.008643    0.014704    0.025940
    2.200000    0.007266    0.027058    0.028342
    2.300000    0.007441    0.065596    0.065569
    2.400000    0.003359    0.027006    0.027806
    2.500000    0.000244    0.001617    0.001751
    2.600000    0.000003    0.000014    0.000016
    2.700000    0.000000    0.000000    0.000000
    2.800000    0.000010    0.000066    0.000007
    2.900000    0.000695    0.003114    0.000420
    3.000000    0.006711    0.020558    0.003750
    3.100000    0.014805    0.022877    0.005855
    3.200000    0.038349    0.025022    0.008134
    3.300000    0.033150    0.018330    0.006483
    3.400000    0.077385    0.003737    0.008685
    3.500000    0.309254    0.006187    0.033915
    3.600000    0.273403    0.014743    0.035497
    3.700000    0.264394    0.109001    0.074498
    3.800000    0.613752    0.337356    0.167183
    3.900000    0.782240    0.424541    0.163643
    4.000000    0.850083    0.346247    0.158917
    4.100000    0.995529    0.318420    0.220848
    4.200000    0.990020    0.493190    0.225980
    4.300000    0.983684    0.938571    0.209736
    4.400000    0.765380    0.979509    0.185753
    4.500000    0.484049    0.592447    0.178536
    4.600000    0.393030    0.407399    0.187136
    4.700000    0.374682    0.352833    0.176851
    4.800000    0.292253    0.269535    0.194849
    4.900000    0.262827    0.320956    0.224816
    5.000000    0.348577    0.329975    0.241588
    5.100000    0.557910    0.265336    0.228007
    5.200000    0.694608    0.320151    0.292266
    5.300000    0.730802    0.476135    0.380993
    5.400000    0.634645    0.562819    0.290233
    5.500000    0.698444    0.663575    0.242915
    5.600000    0.808298    0.707028    0.306460
    5.700000    0.709310    0.599349    0.389898
    5.800000    0.653175    0.602163    0.436585
    5.900000    0.565073    0.646224    0.407540
    6.000000    0.553582    0.700661    0.406812
    6.100000    0.539530    0.616401    0.393078
    6.200000    0.590802    0.560143    0.361155
    6.300000    0.731726    0.632176    0.408307
    6.400000    0.727417    0.659432    0.528751
    6.500000    0.667537    0.712898    0.586812
    6.600000    0.796343    0.875971    0.650158
    6.700000    1.033699    1.044673    0.704661
    6.800000    1.315042    1.073343    0.806478
    6.900000    1.233001    0.976063    0.927484
    7.000000    1.115528    1.003330    0.932431
    7.100000    1.146689    1.005013    0.941277
    7.200000    1.074158    0.882562    0.925045
    7.300000    1.198856    0.996311    1.006144
    7.400000    1.433607    1.227717    1.172151
    7.500000    1.710011    1.460905    1.367134
    7.600000    2.127355    1.508704    1.564960
    7.700000    2.556721    1.448951    1.853154
    7.800000    2.612951    1.744568    1.963277
    7.900000    2.411676    2.109335    2.056555
    8.000000    2.235558    1.964638    2.031979
    8.100000    2.025348    1.484037    1.750825
    8.200000    1.808728    1.391839    1.751168
    8.300000    1.486870    1.459144    1.754452
    8.400000    1.437232    1.533068    1.941047
    8.500000    1.371242    1.451166    1.900258
    8.600000    1.379883    1.503645    1.812501
    8.700000    1.486089    1.714794    1.798104
    8.800000    1.507316    1.559679    1.805692
    8.900000    1.390524    1.290452    1.532185
    9.000000    1.341905    1.346932    1.258789
    9.100000    1.393502    1.467412    1.114781
    9.200000    1.307312    1.345246    0.985364
    9.300000    1.160676    1.147347    0.918310
    9.400000    1.047278    1.110897    0.873328
    9.500000    0.921254    1.161953    0.884426
    9.600000    0.791955    1.111416    0.991599
    9.700000    0.720111    0.884994    1.051045
    9.800000    0.685631    0.791833    0.984136
    9.900000    0.724747    0.781268    0.945535
   10.000000    0.802056    0.845030    0.993522
   10.100000    0.797769    0.973645    0.962227
   10.200000    0.798889    1.007877    0.832287
   10.300000    0.834406    1.000954    0.814867
   10.400000    0.874180    0.959636    0.752638
   10.500000    0.935759    1.108881    0.802983
   10.600000    0.989585    1.271056    0.893166
   10.700000    1.060778    1.211255    1.003784
   10.800000    1.156506    1.235057    1.153313
   10.900000    1.153227    1.293006    1.319660
   11.000000    1.119155    1.261627    1.370859
   11.100000    1.196599    1.204215    1.343612
   11.200000    1.334693    1.262433    1.410232
   11.300000    1.438118    1.471634    1.578465
   11.400000    1.551649    1.533869    1.716222
   11.500000    1.686397    1.535097    1.739913
   12.000000    1.810769    1.534513    1.802205
   12.500000    1.485550    1.271962    1.410479
   13.000000    1.230159    1.048523    1.242133
   13.500000    1.016315    0.912827    1.089502
   14.000000    0.986059    0.923114    1.040587
   14.500000    0.911873    0.816080    0.889433
   15.000000    0.876062    0.784869    0.878612
   15.500000    1.296928    1.626035    1.335940
   16.000000    0.807568    0.800451    0.798125
   16.500000    0.836544    0.765624    0.810197
   17.000000    0.847339    0.743157    0.841188
   17.500000    0.878854    0.777918    0.838616
   18.000000    0.916872    0.856083    0.886879
   18.500000    0.945312    0.939881    0.976725
   19.000000    1.025350    0.969244    0.948584
   19.500000    1.058552    0.965798    1.006010
   20.000000    1.113968    1.059405    1.177415
   20.500000    1.046535    0.990611    1.042725
   21.000000    0.988881    1.009866    0.957551
   21.500000    0.928962    0.978917    0.938784
   22.000000    0.953739    1.021263    1.023369
   22.500000    0.914712    0.938927    0.919204
   23.000000    0.868338    0.892332    0.896600
```

Every transition under 30 eV was moved up by the 1.539 eV that brings the gap to HSE06's, with its dipole kept, and ε₁ was found again. That takes the mean static permittivity from 2.33 to 2.15, with principal values from 2.02 to 2.30.

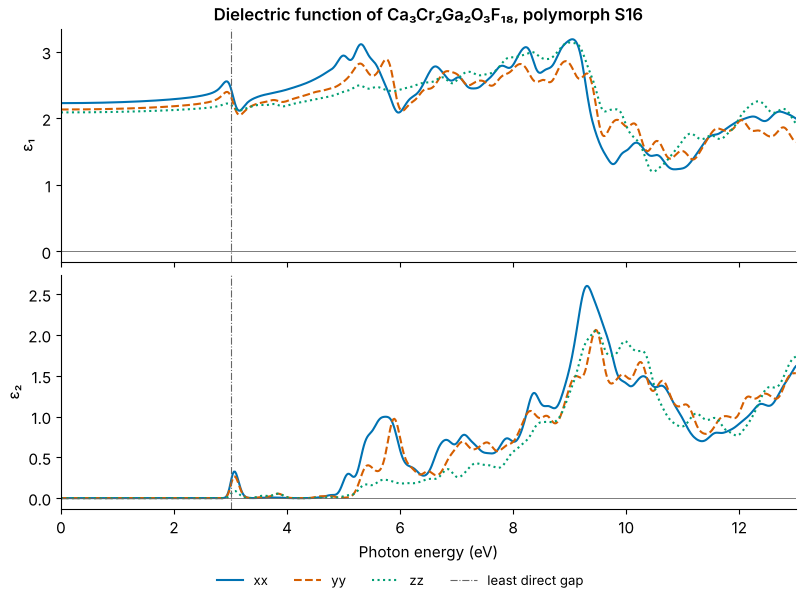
The real (top) and imaginary (bottom) diagonal parts of the dielectric tensor from independent transitions in r²SCAN+rVV10+U, moved up by 1.54 eV to HSE06's gap, smoothed by 0.05 eV.

The table gives the tensor that results, in the axes above, each value as a mean over 0.02 eV. The complex index is n + ik = √ε, the absorption coefficient is α = 4πk/λ, and the reflectance face on is |(√ε − 1)/(√ε + 1)|². In the table n, k and α are those of the mean of the tensor's diagonal, and R is the mean over its three principal polarisations.

| Energy (eV) | ε₁ xx | ε₁ yy | ε₁ zz | ε₁ xy | ε₁ xz | ε₁ yz | ε₂ xx | ε₂ yy | ε₂ zz | ε₂ xy | ε₂ xz | ε₂ yz | n | k | α (1/µm) | R (%) |
| --- | --- | --- | --- | --- | --- | --- | --- | --- | --- | --- | --- | --- | --- | --- | --- | --- |
| 0.0 | 2.23 | 2.13 | 2.09 | 0.11 | -0.02 | 0.05 | 0.00 | 0.00 | 0.00 | 0.00 | 0.00 | 0.00 | 1.466 | 0.000 | 0.00 | 3.6 |
| 0.5 | 2.23 | 2.14 | 2.09 | 0.11 | -0.02 | 0.05 | 0.00 | 0.00 | 0.00 | 0.00 | 0.00 | 0.00 | 1.467 | 0.000 | 0.00 | 3.6 |
| 1.0 | 2.24 | 2.14 | 2.10 | 0.11 | -0.02 | 0.05 | 0.00 | 0.00 | 0.00 | 0.00 | 0.00 | 0.00 | 1.470 | 0.000 | 0.00 | 3.6 |
| 1.5 | 2.26 | 2.16 | 2.11 | 0.12 | -0.02 | 0.06 | 0.00 | 0.00 | 0.00 | 0.00 | 0.00 | 0.00 | 1.475 | 0.000 | 0.00 | 3.7 |
| 2.0 | 2.29 | 2.18 | 2.12 | 0.13 | -0.02 | 0.06 | 0.00 | 0.00 | 0.00 | 0.00 | 0.00 | 0.00 | 1.482 | 0.000 | 0.00 | 3.8 |
| 2.1 | 2.30 | 2.19 | 2.13 | 0.13 | -0.01 | 0.06 | 0.00 | 0.00 | 0.00 | 0.00 | 0.00 | 0.00 | 1.485 | 0.000 | 0.00 | 3.8 |
| 2.2 | 2.30 | 2.20 | 2.13 | 0.14 | -0.01 | 0.06 | 0.00 | 0.00 | 0.00 | 0.00 | 0.00 | 0.00 | 1.487 | 0.000 | 0.00 | 3.8 |
| 2.3 | 2.31 | 2.20 | 2.14 | 0.14 | -0.01 | 0.07 | 0.00 | 0.00 | 0.00 | 0.00 | 0.00 | 0.00 | 1.489 | 0.000 | 0.00 | 3.9 |
| 2.4 | 2.33 | 2.21 | 2.14 | 0.15 | -0.01 | 0.07 | 0.00 | 0.00 | 0.00 | 0.00 | 0.00 | 0.00 | 1.493 | 0.000 | 0.00 | 3.9 |
| 2.5 | 2.34 | 2.22 | 2.15 | 0.16 | -0.01 | 0.07 | 0.00 | 0.00 | 0.00 | 0.00 | 0.00 | 0.00 | 1.496 | 0.000 | 0.00 | 4.0 |
| 2.6 | 2.36 | 2.24 | 2.16 | 0.17 | 0.00 | 0.08 | 0.00 | 0.00 | 0.00 | 0.00 | 0.00 | 0.00 | 1.501 | 0.000 | 0.00 | 4.0 |
| 2.7 | 2.39 | 2.26 | 2.17 | 0.18 | 0.01 | 0.09 | 0.00 | 0.00 | 0.00 | 0.00 | 0.00 | 0.00 | 1.507 | 0.000 | 0.00 | 4.1 |
| 2.8 | 2.44 | 2.30 | 2.18 | 0.22 | 0.03 | 0.11 | 0.00 | 0.00 | 0.00 | 0.00 | 0.00 | 0.00 | 1.519 | 0.000 | 0.00 | 4.3 |
| 2.9 | 2.56 | 2.39 | 2.22 | 0.30 | 0.07 | 0.15 | 0.00 | 0.00 | 0.00 | 0.00 | 0.00 | 0.00 | 1.546 | 0.000 | 0.00 | 4.6 |
| 3.0 | 2.52 | 2.39 | 2.22 | 0.29 | 0.07 | 0.15 | 0.00 | 0.00 | 0.00 | 0.00 | 0.00 | 0.00 | 1.542 | 0.000 | 0.00 | 4.5 |
| 3.1 | 2.11 | 2.06 | 2.12 | -0.04 | -0.12 | -0.05 | 0.34 | 0.29 | 0.10 | 0.28 | 0.16 | 0.16 | 1.449 | 0.084 | 2.63 | 3.7 |
| 3.2 | 2.13 | 2.06 | 2.12 | -0.04 | -0.13 | -0.05 | 0.05 | 0.04 | 0.01 | 0.04 | 0.02 | 0.02 | 1.450 | 0.012 | 0.39 | 3.4 |
| 3.3 | 2.24 | 2.15 | 2.16 | 0.04 | -0.08 | 0.00 | 0.00 | 0.00 | 0.00 | 0.00 | 0.00 | 0.00 | 1.478 | 0.000 | 0.01 | 3.7 |
| 3.4 | 2.30 | 2.20 | 2.19 | 0.08 | -0.07 | 0.01 | 0.00 | 0.00 | 0.00 | 0.00 | 0.00 | 0.00 | 1.492 | 0.000 | 0.01 | 3.9 |
| 3.5 | 2.33 | 2.23 | 2.21 | 0.10 | -0.06 | 0.02 | 0.00 | 0.01 | 0.02 | 0.00 | 0.00 | -0.01 | 1.501 | 0.004 | 0.13 | 4.0 |
| 3.6 | 2.35 | 2.24 | 2.19 | 0.11 | -0.06 | 0.03 | 0.01 | 0.02 | 0.03 | 0.00 | 0.00 | -0.01 | 1.504 | 0.006 | 0.23 | 4.1 |
| 3.7 | 2.37 | 2.27 | 2.21 | 0.13 | -0.05 | 0.02 | 0.01 | 0.02 | 0.02 | 0.00 | -0.01 | -0.01 | 1.511 | 0.005 | 0.19 | 4.1 |
| 3.8 | 2.39 | 2.28 | 2.22 | 0.14 | -0.05 | 0.03 | 0.01 | 0.06 | 0.06 | 0.01 | -0.02 | -0.05 | 1.515 | 0.013 | 0.50 | 4.2 |
| 3.9 | 2.41 | 2.24 | 2.17 | 0.13 | -0.03 | 0.09 | 0.01 | 0.05 | 0.05 | 0.01 | -0.01 | -0.04 | 1.508 | 0.011 | 0.44 | 4.1 |
| 4.0 | 2.43 | 2.26 | 2.19 | 0.14 | -0.03 | 0.09 | 0.00 | 0.01 | 0.01 | 0.00 | 0.00 | -0.01 | 1.514 | 0.001 | 0.06 | 4.2 |
| 4.1 | 2.46 | 2.29 | 2.22 | 0.15 | -0.03 | 0.08 | 0.00 | 0.00 | 0.00 | 0.00 | 0.00 | 0.00 | 1.524 | 0.000 | 0.00 | 4.3 |
| 4.2 | 2.49 | 2.32 | 2.23 | 0.16 | -0.03 | 0.07 | 0.00 | 0.00 | 0.00 | 0.00 | 0.00 | 0.00 | 1.531 | 0.000 | 0.00 | 4.4 |
| 4.3 | 2.52 | 2.34 | 2.25 | 0.17 | -0.03 | 0.08 | 0.00 | 0.00 | 0.00 | 0.00 | 0.00 | 0.00 | 1.539 | 0.000 | 0.00 | 4.5 |
| 4.4 | 2.55 | 2.37 | 2.27 | 0.18 | -0.03 | 0.08 | 0.00 | 0.00 | 0.00 | 0.00 | 0.00 | 0.00 | 1.547 | 0.000 | 0.01 | 4.6 |
| 4.5 | 2.59 | 2.40 | 2.28 | 0.19 | -0.03 | 0.08 | 0.00 | 0.01 | 0.00 | 0.00 | 0.00 | 0.00 | 1.557 | 0.002 | 0.09 | 4.7 |
| 4.6 | 2.64 | 2.41 | 2.30 | 0.20 | -0.03 | 0.09 | 0.01 | 0.03 | 0.01 | 0.00 | 0.00 | 0.00 | 1.565 | 0.005 | 0.21 | 4.8 |
| 4.7 | 2.69 | 2.43 | 2.32 | 0.21 | -0.04 | 0.09 | 0.03 | 0.02 | 0.01 | -0.02 | -0.01 | 0.01 | 1.575 | 0.006 | 0.27 | 5.0 |
| 4.8 | 2.74 | 2.45 | 2.34 | 0.25 | -0.02 | 0.09 | 0.04 | 0.03 | 0.01 | -0.03 | -0.02 | 0.01 | 1.584 | 0.008 | 0.39 | 5.1 |
| 4.9 | 2.85 | 2.49 | 2.37 | 0.29 | -0.03 | 0.09 | 0.04 | 0.01 | 0.01 | -0.01 | -0.01 | 0.00 | 1.603 | 0.005 | 0.26 | 5.4 |
| 5.0 | 2.98 | 2.55 | 2.40 | 0.32 | -0.03 | 0.11 | 0.22 | 0.00 | 0.02 | -0.02 | -0.05 | 0.00 | 1.626 | 0.025 | 1.27 | 5.7 |
| 5.1 | 2.85 | 2.63 | 2.42 | 0.40 | 0.06 | 0.12 | 0.33 | 0.01 | 0.04 | -0.01 | -0.08 | 0.01 | 1.622 | 0.039 | 2.01 | 5.6 |
| 5.2 | 2.95 | 2.76 | 2.47 | 0.52 | 0.14 | 0.16 | 0.21 | 0.05 | 0.05 | 0.06 | 0.01 | 0.02 | 1.652 | 0.032 | 1.67 | 6.0 |
| 5.3 | 3.16 | 2.85 | 2.51 | 0.59 | 0.11 | 0.17 | 0.47 | 0.25 | 0.14 | 0.26 | 0.16 | 0.10 | 1.687 | 0.084 | 4.52 | 6.6 |
| 5.4 | 3.01 | 2.73 | 2.44 | 0.42 | -0.06 | 0.09 | 0.76 | 0.42 | 0.18 | 0.43 | 0.20 | 0.15 | 1.657 | 0.137 | 7.49 | 6.5 |
| 5.5 | 2.88 | 2.62 | 2.45 | 0.32 | -0.13 | 0.03 | 0.80 | 0.38 | 0.15 | 0.37 | 0.07 | 0.09 | 1.633 | 0.135 | 7.54 | 6.1 |
| 5.6 | 2.79 | 2.68 | 2.48 | 0.35 | -0.03 | 0.07 | 0.95 | 0.31 | 0.20 | 0.38 | -0.01 | 0.05 | 1.634 | 0.149 | 8.45 | 6.2 |
| 5.7 | 2.57 | 2.85 | 2.44 | 0.40 | 0.03 | 0.10 | 1.00 | 0.39 | 0.23 | 0.48 | 0.11 | 0.09 | 1.627 | 0.166 | 9.56 | 6.2 |
| 5.8 | 2.39 | 2.92 | 2.41 | 0.34 | -0.10 | 0.06 | 1.00 | 0.76 | 0.22 | 0.74 | 0.14 | 0.11 | 1.617 | 0.205 | 12.03 | 6.5 |
| 5.9 | 2.12 | 2.45 | 2.41 | -0.08 | -0.11 | 0.03 | 0.88 | 1.06 | 0.20 | 0.87 | 0.07 | 0.11 | 1.543 | 0.231 | 13.81 | 6.3 |
| 6.0 | 2.07 | 2.08 | 2.43 | -0.38 | -0.11 | -0.01 | 0.57 | 0.73 | 0.18 | 0.56 | 0.05 | 0.08 | 1.490 | 0.165 | 10.03 | 5.2 |
| 6.1 | 2.22 | 2.15 | 2.46 | -0.35 | -0.11 | 0.02 | 0.41 | 0.45 | 0.18 | 0.25 | 0.03 | 0.04 | 1.512 | 0.114 | 7.05 | 4.6 |
| 6.2 | 2.32 | 2.24 | 2.47 | -0.17 | -0.08 | 0.02 | 0.39 | 0.38 | 0.18 | 0.11 | 0.02 | 0.05 | 1.534 | 0.103 | 6.48 | 4.7 |
| 6.3 | 2.36 | 2.30 | 2.51 | -0.08 | -0.08 | 0.00 | 0.33 | 0.30 | 0.19 | 0.14 | 0.05 | 0.03 | 1.548 | 0.088 | 5.59 | 4.8 |
| 6.4 | 2.49 | 2.43 | 2.53 | -0.04 | -0.11 | 0.01 | 0.26 | 0.29 | 0.21 | 0.12 | 0.03 | -0.02 | 1.578 | 0.080 | 5.22 | 5.1 |
| 6.5 | 2.67 | 2.44 | 2.54 | 0.02 | -0.08 | 0.08 | 0.30 | 0.35 | 0.24 | 0.13 | 0.01 | -0.04 | 1.599 | 0.093 | 6.10 | 5.4 |
| 6.6 | 2.80 | 2.47 | 2.55 | 0.06 | -0.08 | 0.12 | 0.47 | 0.28 | 0.23 | 0.18 | 0.03 | 0.00 | 1.618 | 0.101 | 6.74 | 5.7 |
| 6.7 | 2.75 | 2.61 | 2.61 | 0.03 | -0.05 | 0.13 | 0.66 | 0.28 | 0.25 | 0.21 | 0.02 | 0.03 | 1.635 | 0.122 | 8.27 | 6.1 |
| 6.8 | 2.64 | 2.72 | 2.61 | 0.05 | -0.07 | 0.11 | 0.73 | 0.41 | 0.36 | 0.17 | 0.12 | 0.07 | 1.637 | 0.153 | 10.52 | 6.2 |
| 6.9 | 2.54 | 2.70 | 2.51 | 0.15 | -0.18 | 0.09 | 0.68 | 0.54 | 0.34 | 0.21 | 0.08 | 0.06 | 1.615 | 0.161 | 11.26 | 5.9 |
| 7.0 | 2.62 | 2.68 | 2.56 | 0.16 | -0.13 | 0.11 | 0.65 | 0.62 | 0.24 | 0.37 | 0.01 | 0.06 | 1.627 | 0.155 | 11.01 | 6.2 |
| 7.1 | 2.59 | 2.58 | 2.67 | 0.01 | -0.11 | 0.12 | 0.79 | 0.71 | 0.28 | 0.50 | 0.06 | 0.09 | 1.626 | 0.183 | 13.15 | 6.5 |
| 7.2 | 2.45 | 2.47 | 2.71 | -0.18 | -0.17 | 0.10 | 0.75 | 0.64 | 0.35 | 0.42 | 0.07 | 0.13 | 1.605 | 0.181 | 13.18 | 6.2 |
| 7.3 | 2.45 | 2.53 | 2.68 | -0.18 | -0.20 | 0.05 | 0.67 | 0.59 | 0.43 | 0.31 | 0.04 | 0.16 | 1.608 | 0.175 | 12.95 | 6.1 |
| 7.4 | 2.46 | 2.57 | 2.64 | -0.20 | -0.23 | -0.02 | 0.60 | 0.62 | 0.42 | 0.28 | 0.01 | 0.10 | 1.607 | 0.170 | 12.77 | 6.0 |
| 7.5 | 2.55 | 2.56 | 2.66 | -0.22 | -0.22 | 0.04 | 0.55 | 0.69 | 0.41 | 0.26 | -0.06 | 0.03 | 1.618 | 0.169 | 12.87 | 6.1 |
| 7.6 | 2.61 | 2.47 | 2.67 | -0.27 | -0.18 | 0.08 | 0.55 | 0.67 | 0.40 | 0.21 | -0.06 | 0.08 | 1.616 | 0.167 | 12.85 | 6.1 |
| 7.7 | 2.73 | 2.53 | 2.72 | -0.28 | -0.19 | 0.03 | 0.55 | 0.56 | 0.37 | 0.10 | -0.05 | 0.11 | 1.637 | 0.151 | 11.78 | 6.2 |
| 7.8 | 2.81 | 2.64 | 2.83 | -0.26 | -0.20 | 0.00 | 0.68 | 0.60 | 0.38 | 0.00 | -0.08 | 0.07 | 1.669 | 0.165 | 13.06 | 6.7 |
| 7.9 | 2.75 | 2.67 | 2.92 | -0.12 | -0.18 | 0.00 | 0.76 | 0.66 | 0.48 | -0.16 | -0.10 | 0.04 | 1.677 | 0.189 | 15.10 | 6.9 |
| 8.0 | 2.78 | 2.74 | 2.91 | 0.14 | -0.18 | 0.01 | 0.67 | 0.67 | 0.58 | -0.10 | -0.11 | 0.00 | 1.687 | 0.190 | 15.41 | 7.0 |
| 8.1 | 2.97 | 2.83 | 2.94 | 0.24 | -0.16 | 0.05 | 0.73 | 0.81 | 0.62 | 0.15 | -0.15 | -0.03 | 1.718 | 0.209 | 17.17 | 7.5 |
| 8.2 | 3.08 | 2.80 | 2.95 | 0.15 | -0.13 | 0.13 | 0.93 | 0.99 | 0.69 | 0.34 | -0.14 | -0.01 | 1.734 | 0.250 | 20.77 | 8.0 |
| 8.3 | 3.04 | 2.64 | 3.00 | -0.02 | -0.12 | 0.11 | 1.23 | 1.09 | 0.75 | 0.45 | -0.15 | 0.04 | 1.727 | 0.297 | 25.00 | 8.3 |
| 8.4 | 2.72 | 2.52 | 2.98 | -0.24 | -0.06 | 0.10 | 1.31 | 1.01 | 0.90 | 0.38 | -0.13 | 0.01 | 1.686 | 0.319 | 27.12 | 8.1 |
| 8.5 | 2.68 | 2.58 | 2.90 | -0.23 | -0.09 | 0.14 | 1.12 | 0.97 | 0.93 | 0.23 | -0.07 | 0.01 | 1.676 | 0.300 | 25.89 | 7.7 |
| 8.6 | 2.75 | 2.55 | 2.89 | -0.27 | -0.14 | 0.17 | 1.14 | 1.04 | 0.94 | 0.27 | -0.06 | 0.00 | 1.681 | 0.309 | 26.93 | 7.8 |
| 8.7 | 2.77 | 2.54 | 2.91 | -0.37 | -0.18 | 0.23 | 1.10 | 0.91 | 0.92 | 0.10 | -0.07 | 0.02 | 1.681 | 0.291 | 25.62 | 7.6 |
| 8.8 | 2.97 | 2.75 | 3.02 | -0.26 | -0.25 | 0.31 | 1.12 | 0.93 | 0.96 | -0.02 | -0.08 | 0.05 | 1.732 | 0.290 | 25.87 | 8.2 |
| 8.9 | 3.11 | 2.87 | 3.12 | -0.13 | -0.33 | 0.39 | 1.34 | 1.13 | 1.10 | -0.08 | -0.20 | 0.21 | 1.774 | 0.335 | 30.24 | 9.0 |
| 9.0 | 3.18 | 2.84 | 3.14 | 0.02 | -0.25 | 0.28 | 1.58 | 1.38 | 1.30 | 0.05 | -0.38 | 0.38 | 1.792 | 0.396 | 36.12 | 9.8 |
| 9.1 | 3.19 | 2.65 | 3.13 | -0.08 | -0.14 | 0.15 | 1.95 | 1.52 | 1.47 | 0.22 | -0.37 | 0.39 | 1.789 | 0.460 | 42.46 | 10.5 |
| 9.2 | 2.97 | 2.57 | 3.08 | -0.24 | -0.12 | 0.08 | 2.41 | 1.45 | 1.75 | 0.10 | -0.46 | 0.38 | 1.774 | 0.527 | 49.17 | 11.1 |
| 9.3 | 2.40 | 2.72 | 2.81 | -0.06 | 0.10 | 0.08 | 2.66 | 1.59 | 1.94 | -0.02 | -0.51 | 0.36 | 1.731 | 0.596 | 56.18 | 11.6 |
| 9.4 | 1.94 | 2.55 | 2.61 | 0.02 | 0.21 | 0.02 | 2.49 | 2.00 | 2.01 | 0.26 | -0.34 | 0.46 | 1.669 | 0.649 | 61.80 | 11.9 |
| 9.5 | 1.68 | 1.98 | 2.31 | -0.33 | 0.18 | -0.19 | 2.31 | 2.10 | 2.09 | 0.34 | -0.29 | 0.40 | 1.571 | 0.691 | 66.49 | 11.9 |
| 9.6 | 1.49 | 1.67 | 2.06 | -0.47 | 0.22 | -0.17 | 2.10 | 1.65 | 1.84 | 0.05 | -0.29 | 0.22 | 1.465 | 0.635 | 61.83 | 10.2 |
| 9.7 | 1.35 | 1.86 | 2.14 | -0.37 | 0.31 | -0.10 | 1.91 | 1.38 | 1.74 | -0.20 | -0.24 | 0.21 | 1.454 | 0.577 | 56.72 | 8.9 |
| 9.8 | 1.29 | 1.98 | 2.13 | -0.12 | 0.34 | -0.11 | 1.59 | 1.42 | 1.74 | -0.26 | -0.10 | 0.24 | 1.449 | 0.547 | 54.35 | 8.2 |
| 9.9 | 1.47 | 1.96 | 2.13 | -0.02 | 0.29 | -0.17 | 1.43 | 1.52 | 1.87 | -0.16 | -0.06 | 0.22 | 1.468 | 0.548 | 54.97 | 8.2 |
| 10.0 | 1.50 | 1.85 | 1.87 | 0.08 | 0.36 | -0.17 | 1.42 | 1.49 | 1.95 | -0.14 | 0.04 | 0.08 | 1.435 | 0.564 | 57.15 | 8.3 |
| 10.1 | 1.60 | 1.93 | 1.74 | 0.18 | 0.24 | 0.04 | 1.35 | 1.44 | 1.83 | 0.04 | 0.26 | 0.04 | 1.430 | 0.538 | 55.05 | 7.7 |
| 10.2 | 1.65 | 1.91 | 1.67 | 0.06 | -0.04 | 0.15 | 1.45 | 1.65 | 1.79 | 0.26 | 0.26 | 0.27 | 1.436 | 0.568 | 58.75 | 8.2 |
| 10.3 | 1.56 | 1.57 | 1.52 | -0.19 | -0.16 | -0.04 | 1.51 | 1.67 | 1.82 | 0.23 | 0.02 | 0.47 | 1.383 | 0.603 | 62.97 | 8.6 |
| 10.4 | 1.43 | 1.48 | 1.23 | -0.21 | -0.01 | -0.27 | 1.44 | 1.36 | 1.67 | 0.09 | -0.11 | 0.41 | 1.306 | 0.571 | 60.15 | 7.9 |
| 10.5 | 1.45 | 1.67 | 1.19 | -0.24 | 0.07 | -0.38 | 1.34 | 1.30 | 1.34 | 0.05 | -0.04 | 0.27 | 1.302 | 0.510 | 54.24 | 7.0 |
| 10.6 | 1.44 | 1.65 | 1.27 | -0.24 | 0.06 | -0.37 | 1.39 | 1.44 | 1.17 | -0.07 | 0.00 | 0.09 | 1.309 | 0.509 | 54.73 | 6.7 |
| 10.7 | 1.30 | 1.43 | 1.34 | -0.11 | 0.04 | -0.24 | 1.35 | 1.42 | 1.03 | -0.12 | 0.02 | 0.00 | 1.269 | 0.500 | 54.27 | 6.0 |
| 10.8 | 1.23 | 1.38 | 1.45 | -0.06 | 0.01 | -0.16 | 1.22 | 1.20 | 0.94 | -0.05 | 0.03 | 0.04 | 1.247 | 0.449 | 49.10 | 5.1 |
| 10.9 | 1.24 | 1.48 | 1.55 | -0.08 | -0.02 | -0.14 | 1.09 | 1.11 | 0.89 | -0.05 | 0.02 | 0.08 | 1.261 | 0.409 | 45.16 | 4.6 |
| 11.0 | 1.24 | 1.53 | 1.67 | -0.06 | -0.02 | -0.17 | 0.98 | 1.14 | 0.87 | -0.05 | 0.00 | 0.13 | 1.277 | 0.389 | 43.39 | 4.5 |
| 11.1 | 1.30 | 1.43 | 1.78 | -0.06 | -0.04 | -0.23 | 0.83 | 1.16 | 0.94 | -0.06 | -0.01 | 0.09 | 1.283 | 0.380 | 42.80 | 4.4 |
| 11.2 | 1.41 | 1.36 | 1.76 | -0.01 | -0.05 | -0.19 | 0.74 | 0.97 | 1.04 | -0.07 | -0.04 | 0.03 | 1.279 | 0.359 | 40.70 | 4.0 |
| 11.3 | 1.53 | 1.49 | 1.68 | 0.03 | -0.04 | -0.17 | 0.70 | 0.81 | 1.02 | -0.02 | -0.06 | 0.06 | 1.294 | 0.327 | 37.41 | 3.6 |
| 11.4 | 1.66 | 1.64 | 1.70 | 0.01 | -0.02 | -0.18 | 0.70 | 0.78 | 0.95 | 0.03 | -0.10 | 0.06 | 1.327 | 0.306 | 35.30 | 3.7 |
| 11.5 | 1.75 | 1.78 | 1.76 | -0.02 | 0.05 | -0.22 | 0.77 | 0.81 | 0.97 | 0.03 | -0.10 | 0.07 | 1.363 | 0.312 | 36.32 | 4.1 |
| 11.6 | 1.75 | 1.86 | 1.70 | -0.02 | 0.07 | -0.25 | 0.81 | 0.93 | 0.99 | 0.04 | -0.01 | -0.01 | 1.372 | 0.332 | 38.99 | 4.4 |
| 11.7 | 1.80 | 1.82 | 1.68 | -0.06 | -0.03 | -0.16 | 0.79 | 1.01 | 0.88 | 0.05 | 0.03 | -0.05 | 1.369 | 0.326 | 38.63 | 4.3 |
| 11.8 | 1.87 | 1.81 | 1.79 | -0.10 | -0.08 | -0.14 | 0.82 | 1.01 | 0.82 | 0.00 | -0.07 | 0.00 | 1.386 | 0.318 | 38.09 | 4.3 |
| 11.9 | 1.92 | 1.83 | 1.84 | -0.06 | -0.01 | -0.15 | 0.85 | 0.97 | 0.78 | -0.05 | -0.13 | 0.01 | 1.400 | 0.309 | 37.31 | 4.4 |
| 12.0 | 1.97 | 1.98 | 2.01 | -0.02 | 0.04 | -0.16 | 0.91 | 1.02 | 0.76 | -0.04 | -0.10 | 0.01 | 1.444 | 0.312 | 37.93 | 4.9 |
| 12.1 | 2.00 | 1.95 | 2.12 | -0.01 | 0.07 | -0.16 | 0.97 | 1.24 | 0.86 | -0.03 | -0.09 | 0.01 | 1.465 | 0.349 | 42.84 | 5.5 |
| 12.2 | 2.03 | 1.80 | 2.20 | 0.00 | 0.10 | -0.18 | 1.03 | 1.24 | 0.96 | -0.03 | -0.01 | 0.02 | 1.464 | 0.367 | 45.44 | 5.8 |
| 12.3 | 2.03 | 1.82 | 2.26 | 0.04 | 0.02 | -0.21 | 1.12 | 1.21 | 1.09 | -0.03 | 0.03 | -0.01 | 1.478 | 0.386 | 48.12 | 6.1 |
| 12.4 | 1.96 | 1.81 | 2.25 | 0.05 | -0.02 | -0.20 | 1.17 | 1.28 | 1.26 | 0.04 | -0.02 | -0.07 | 1.476 | 0.418 | 52.55 | 6.4 |
| 12.5 | 1.96 | 1.73 | 2.14 | 0.01 | -0.02 | -0.16 | 1.12 | 1.28 | 1.37 | 0.03 | -0.04 | -0.08 | 1.459 | 0.431 | 54.65 | 6.4 |
| 12.6 | 2.06 | 1.72 | 2.07 | 0.02 | -0.02 | -0.14 | 1.15 | 1.22 | 1.35 | 0.01 | -0.06 | -0.06 | 1.459 | 0.425 | 54.32 | 6.3 |
| 12.7 | 2.11 | 1.82 | 2.12 | 0.05 | -0.02 | -0.18 | 1.28 | 1.21 | 1.37 | 0.02 | -0.08 | -0.06 | 1.485 | 0.433 | 55.75 | 6.7 |
| 12.8 | 2.08 | 1.89 | 2.16 | 0.07 | 0.00 | -0.18 | 1.40 | 1.39 | 1.51 | 0.06 | -0.09 | -0.13 | 1.506 | 0.476 | 61.75 | 7.4 |
| 12.9 | 2.05 | 1.74 | 2.06 | 0.06 | 0.02 | -0.10 | 1.50 | 1.53 | 1.68 | 0.12 | -0.13 | -0.16 | 1.493 | 0.526 | 68.74 | 8.0 |
| 13.0 | 1.98 | 1.62 | 1.89 | -0.01 | 0.07 | -0.06 | 1.64 | 1.53 | 1.74 | 0.15 | -0.12 | -0.11 | 1.464 | 0.560 | 73.73 | 8.3 |
| 13.5 | 1.55 | 1.40 | 1.42 | -0.08 | 0.15 | -0.08 | 1.80 | 1.51 | 1.84 | 0.06 | 0.06 | -0.11 | 1.361 | 0.631 | 86.36 | 8.9 |
| 14.0 | 1.00 | 1.13 | 0.96 | -0.10 | 0.10 | 0.03 | 1.53 | 1.28 | 1.47 | 0.11 | 0.02 | -0.14 | 1.181 | 0.603 | 85.63 | 7.8 |
| 14.5 | 0.99 | 1.07 | 1.06 | -0.09 | 0.05 | 0.10 | 1.24 | 1.06 | 1.26 | -0.02 | 0.08 | -0.07 | 1.145 | 0.518 | 76.19 | 6.0 |
| 15.0 | 1.08 | 1.16 | 1.05 | -0.10 | -0.08 | 0.02 | 1.01 | 0.90 | 1.10 | 0.01 | 0.00 | 0.01 | 1.138 | 0.442 | 67.25 | 4.6 |
| 15.5 | 1.08 | 1.10 | 1.09 | -0.08 | -0.06 | -0.06 | 1.00 | 0.93 | 1.05 | -0.01 | -0.08 | -0.02 | 1.132 | 0.437 | 68.71 | 4.5 |
| 16.0 | 1.15 | 1.23 | 1.08 | -0.06 | 0.03 | -0.02 | 0.90 | 0.81 | 0.90 | -0.07 | -0.07 | -0.06 | 1.141 | 0.382 | 61.89 | 3.5 |
| 16.5 | 1.18 | 1.30 | 1.13 | -0.02 | 0.09 | 0.02 | 0.88 | 0.79 | 0.89 | -0.05 | -0.01 | -0.06 | 1.157 | 0.368 | 61.53 | 3.4 |
| 17.0 | 1.24 | 1.29 | 1.27 | 0.02 | 0.13 | 0.06 | 1.29 | 1.69 | 1.31 | 0.14 | 0.43 | -0.16 | 1.260 | 0.567 | 97.76 | 7.2 |
| 17.5 | 1.13 | 1.13 | 1.10 | -0.06 | -0.07 | 0.06 | 0.81 | 0.80 | 0.81 | 0.01 | 0.00 | 0.02 | 1.118 | 0.360 | 63.90 | 3.1 |
| 18.0 | 1.18 | 1.17 | 1.22 | -0.07 | -0.03 | 0.02 | 0.84 | 0.77 | 0.80 | 0.00 | -0.03 | 0.03 | 1.145 | 0.350 | 63.87 | 3.1 |
| 18.5 | 1.22 | 1.25 | 1.23 | -0.05 | -0.04 | 0.03 | 0.84 | 0.73 | 0.83 | -0.01 | 0.00 | 0.01 | 1.163 | 0.344 | 64.43 | 3.0 |
| 19.0 | 1.25 | 1.27 | 1.26 | -0.06 | -0.06 | 0.02 | 0.87 | 0.78 | 0.82 | -0.03 | -0.02 | 0.02 | 1.176 | 0.350 | 67.49 | 3.2 |
| 19.5 | 1.21 | 1.33 | 1.26 | -0.04 | -0.08 | 0.01 | 0.93 | 0.85 | 0.89 | -0.02 | -0.06 | 0.03 | 1.186 | 0.374 | 74.00 | 3.6 |
| 20.0 | 1.23 | 1.29 | 1.25 | -0.06 | -0.03 | 0.00 | 0.94 | 0.95 | 0.97 | -0.05 | -0.09 | 0.02 | 1.190 | 0.400 | 81.03 | 4.0 |
| 20.5 | 1.21 | 1.23 | 1.18 | -0.04 | 0.03 | -0.01 | 1.02 | 0.97 | 0.94 | -0.03 | -0.11 | 0.06 | 1.174 | 0.416 | 86.52 | 4.2 |
| 21.0 | 1.18 | 1.22 | 1.20 | -0.06 | 0.03 | -0.02 | 1.04 | 0.95 | 0.99 | -0.07 | -0.10 | 0.05 | 1.174 | 0.423 | 90.11 | 4.3 |
| 21.5 | 1.13 | 1.22 | 1.29 | -0.09 | 0.09 | -0.06 | 1.08 | 1.02 | 1.09 | -0.08 | -0.06 | 0.00 | 1.188 | 0.447 | 97.42 | 4.8 |
| 22.0 | 0.97 | 1.08 | 1.00 | 0.04 | 0.08 | -0.05 | 1.04 | 0.99 | 1.03 | -0.02 | -0.04 | -0.02 | 1.109 | 0.461 | 102.68 | 4.9 |
| 22.5 | 0.90 | 1.02 | 0.95 | -0.01 | 0.08 | -0.01 | 0.99 | 1.02 | 0.96 | -0.02 | -0.01 | -0.02 | 1.081 | 0.457 | 104.30 | 4.8 |
| 23.0 | 0.89 | 0.98 | 0.97 | -0.02 | 0.05 | -0.04 | 0.93 | 0.98 | 0.93 | -0.02 | -0.01 | 0.00 | 1.068 | 0.444 | 103.44 | 4.5 |
| 23.5 | 0.84 | 0.90 | 0.83 | 0.05 | 0.05 | 0.01 | 0.97 | 1.04 | 1.05 | -0.09 | -0.01 | -0.01 | 1.047 | 0.487 | 116.05 | 5.4 |
| 24.0 | 0.87 | 0.86 | 0.83 | 0.01 | 0.03 | 0.02 | 0.90 | 0.93 | 0.92 | -0.02 | 0.01 | 0.00 | 1.026 | 0.447 | 108.72 | 4.7 |
| 24.5 | 0.81 | 0.85 | 0.83 | 0.00 | 0.05 | 0.01 | 0.87 | 0.89 | 0.89 | -0.02 | 0.02 | 0.01 | 1.011 | 0.439 | 108.92 | 4.6 |
| 25.0 | 0.83 | 0.85 | 0.80 | 0.02 | 0.05 | 0.00 | 0.88 | 0.85 | 0.84 | -0.02 | 0.03 | 0.00 | 1.006 | 0.426 | 108.02 | 4.3 |

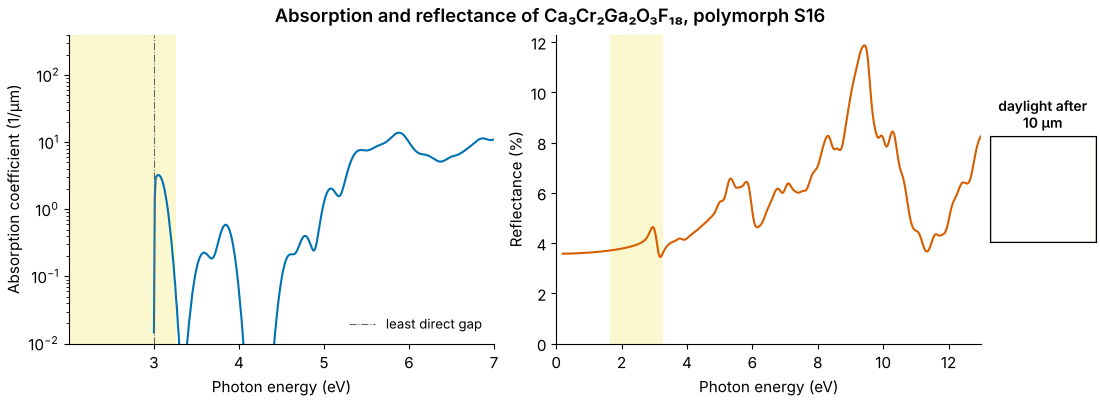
The absorption coefficient of the mean permittivity (left), and the reflectance face on as a mean over polarisations, smoothed by 0.05 eV (middle), moved up by 1.54 eV to HSE06's gap. Yellow marks the visible range. The square is the colour of daylight after 10 µm of the crystal, with no loss to reflection.

Daylight that has passed 10 µm of the crystal has the CIELAB coordinates L* 100, a* -1, b* 1, which is colourless. With no shift it has L* 61, a* 49, b* -62, which is violet. Daylight and the eye are the CIE's standards, D65 and the observer of 1931. Excitons, which are left out, absorb below the gap, and so could colour it.

These are the most prominent peaks of the mean ε₂ between bands below 13 eV, after smoothing by 0.1 eV. The shares are those of the transitions within 0.25 eV of each, by the shells on which they start and end.

| Energy (eV) | ε₂ | Largest shares |
| --- | --- | --- |
| 5.84 | 0.63 | F p → Cr d 56% and F p → O p 26% |
| 9.42 | 2.11 | F p → Cr d 49%, F p → O p 17% and F p → F p 10% |

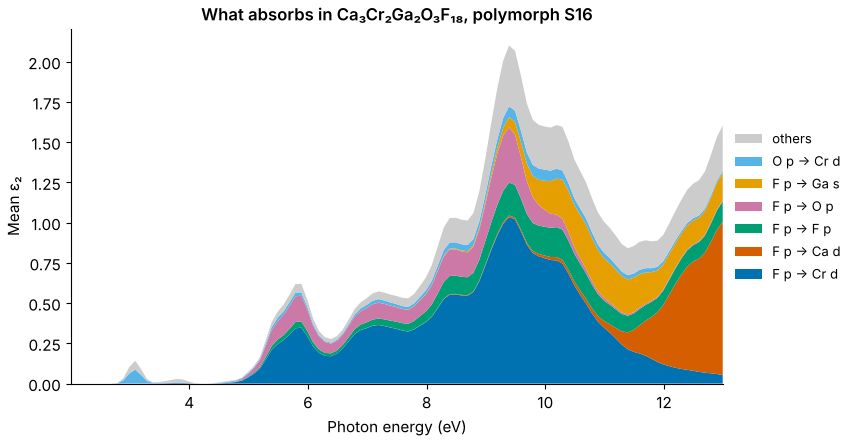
The mean ε₂, moved up by 1.54 eV to HSE06's gap, smoothed by 0.1 eV and split by the shells on which its transitions start and end. The shares are those at the coarser mesh's points, by the states' weights in the atoms' spheres.

#### Energy loss and films

A fast electron loses energy in proportion to −Im(1/ε), which peaks at a plasmon, where ε₁ passes through zero. A peak at which ε₁ stays far from zero comes from transitions between bands, and the main plasmon can lie above the range shown. Local fields, which are left out, move such peaks, and transitions above 30 eV count here only by their static part. The curve is highest near the end of its range, and isn't reliable there, since local fields can damp such a rise strongly and the calculated bands are running out.

A free-standing film of thickness d passes the share |(1 − r²) e^(iδ) / (1 − r² e^(2iδ))|² of the light, with r = (√ε − 1)/(√ε + 1) and δ = 2π √ε d/λ. The table gives it in %, for the mean permittivity.

| Wavelength (nm) | 50 nm | 200 nm | 1000 nm |
| --- | --- | --- | --- |
| 193 | 72.2 | 30.1 | 0.4 |
| 248 | 79.0 | 65.2 | 25.9 |
| 355 | 85.4 | 87.5 | 76.6 |
| 405 | 74.3 | 46.6 | 3.6 |
| 486 | 89.5 | 92.8 | 95.9 |
| 589 | 92.3 | 100.0 | 99.7 |
| 656 | 93.6 | 98.6 | 86.1 |
| 1064 | 97.3 | 86.8 | 93.4 |
| 1550 | 98.7 | 88.2 | 98.4 |
| 2500 | 99.5 | 93.5 | 96.0 |

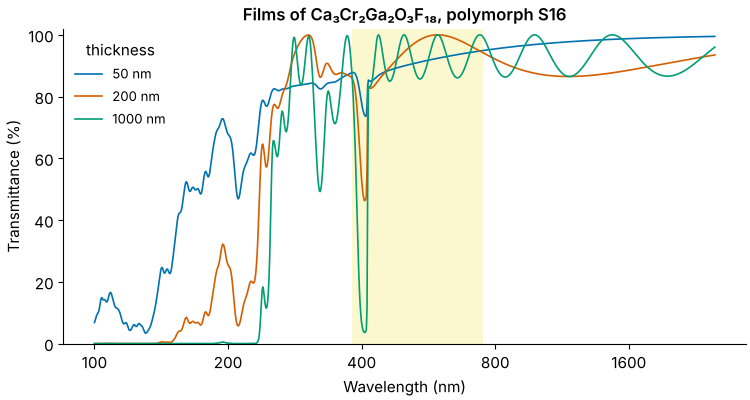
The transmittance of free-standing films of fine grains, with their interference fringes, moved up by 1.54 eV to HSE06's gap. Yellow marks the visible range.

#### Refractive index

Under the gap the principal indices are the roots of the tensor's eigenvalues, and the birefringence is the greatest less the least. The lattice's part, which lowers the index in the infrared, is left out.

| Wavelength (nm) | Least | Middle | Greatest | Mean | Birefringence |
| --- | --- | --- | --- | --- | --- |
| 486 | 1.439 | 1.483 | 1.571 | 1.497 | 0.132 |
| 589 | 1.432 | 1.474 | 1.545 | 1.484 | 0.113 |
| 656 | 1.430 | 1.471 | 1.538 | 1.480 | 0.108 |
| 1064 | 1.424 | 1.464 | 1.524 | 1.471 | 0.100 |
| 1550 | 1.422 | 1.462 | 1.520 | 1.468 | 0.097 |
| 2500 | 1.421 | 1.460 | 1.518 | 1.467 | 0.096 |
| 5000 | 1.421 | 1.460 | 1.517 | 1.466 | 0.096 |

The Abbe number is (n₅₈₉ − 1)/(n₄₈₆ − n₆₅₆) = 0.4839/0.01769 = 27. Infrared phonons and excitons, which are missing, would both lower it.

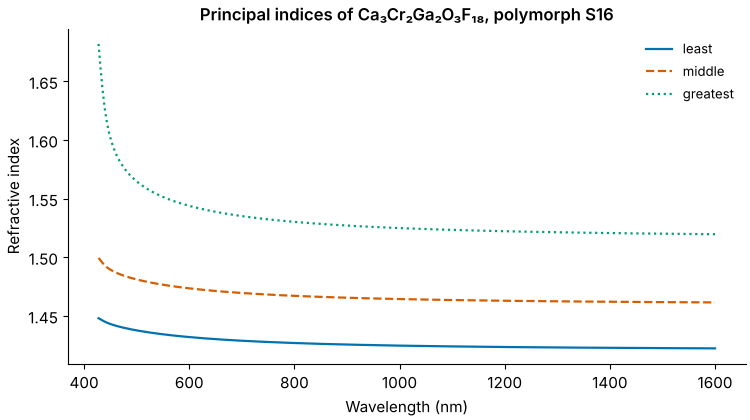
The three principal refractive indices where the crystal doesn't absorb by direct transitions, moved up by 1.54 eV to HSE06's gap. The lattice's part is left out.

Up to 2.25 eV the mean permittivity fits Sellmeier's form n² = 1.9128 + 0.2371 λ²/(λ² − 0.06472), with λ in µm, and misses by 1.1e-04 as a root mean square. From it come the group index, n − λ dn/dλ, and the dispersion of the group velocity, λ³/(2πc²) d²n/dλ². The lattice's part, which turns the dispersion negative in the infrared, is left out.

| Wavelength (nm) | Index | Group index | Dispersion (fs²/mm) |
| --- | --- | --- | --- |
| 589 | 1.485 | 1.530 | 183 |
| 656 | 1.481 | 1.514 | 143 |
| 1064 | 1.471 | 1.482 | 63 |
| 1550 | 1.468 | 1.473 | 39 |
| 2500 | 1.467 | 1.469 | 23 |

#### As a solar absorber

A film of thickness d with a mirror behind it absorbs the share 1 − exp(−2αd) of each energy in the standard spectrum AM1.5G (ASTM G173, 1000 W/m²), which gives its short-circuit current J. Its dark current is taken as the emission of a perfect absorber with its gap of 2.9947 eV, without spin–orbit coupling, at 300 K: J₀ = 2πq (kT)³ (x² + 2x + 2) exp(−x)/(h³c²) = 1.83e-44 mA/cm², with q the electron's charge and x the gap over kT. So a weak edge lowers the current, and isn't allowed to raise the open-circuit voltage, V = kT ln(J/J₀ + 1)/q. The efficiency is the greatest power on the diode's curve, J × V × the fill factor, over the sunlight's. All the sunlight above the gap would give 1.9 mA/cm² and 4.7%, which is Shockley and Queisser's limit. Defects, reflection and transport are left out.

| Thickness (nm) | J (mA/cm²) | Share of the light above the gap (%) | V (V) | Fill factor | Efficiency (%) |
| --- | --- | --- | --- | --- | --- |
| 50 | 0.17 | 9 | 2.558 | 0.944 | 0.4 |
| 100 | 0.31 | 16 | 2.573 | 0.944 | 0.8 |
| 200 | 0.51 | 27 | 2.586 | 0.944 | 1.2 |
| 500 | 0.79 | 42 | 2.598 | 0.945 | 1.9 |
| 1000 | 0.98 | 52 | 2.603 | 0.945 | 2.4 |
| 2000 | 1.16 | 62 | 2.607 | 0.945 | 2.9 |
| 5000 | 1.38 | 73 | 2.612 | 0.945 | 3.4 |

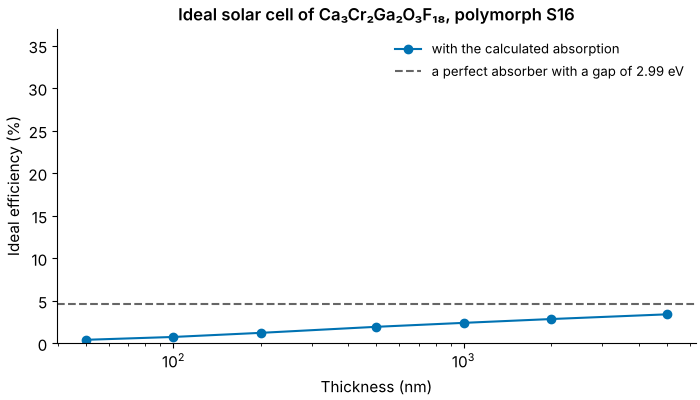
An ideal solar cell's efficiency against the film's thickness, with two passes of the light and a perfect absorber's dark current.

#### Error bars

Each value was found again from the coarser mesh's spectrum, and with the gap raised by its own error bar. Its error bar is the root of the sum of the two changes' squares. That covers the sampling of the Brillouin zone alone. The last column has each value with r²SCAN+rVV10+U's own gap, and so shows how much it hangs on the functional. Neither covers excitons, local fields or the lattice's motion.

|  | Finer mesh | Coarser mesh | Gap raised by its error bar | ± | With no shift |
| --- | --- | --- | --- | --- | --- |
| Mean electronic permittivity after the shift | 2.150 | 2.150 | 2.149 | 0.000 | 2.328 |
| Least principal permittivity | 2.019 | 2.019 | 2.019 | 0.000 | 2.154 |
| Greatest principal permittivity | 2.300 | 2.300 | 2.299 | 0.001 | 2.539 |
| Mean index at 589 nm | 1.4839 | 1.4839 | 1.4837 | 0.0002 | – |
| Birefringence at 589 nm without local fields | 0.1129 | 0.1128 | 0.1127 | 0.0002 | – |
| Abbe number | 27.4 | 27.4 | 27.6 | 0.2 | – |
| Energy at which absorption first reaches 1 per µm (eV) | 3.007 | 3.007 | 3.007 | 0.000 | 1.474 |
| Absorption 0.5 eV above the least direct gap (1/µm) | 0.13 | 0.13 | 0.13 | 0.00 | 0.07 |
| Absorption 1 eV above the least direct gap (1/µm) | 0.06 | 0.07 | 0.06 | 0.01 | 0.04 |
| Ideal solar efficiency of a 500 nm film (%) | 1.95 | 1.96 | 1.96 | 0.01 | 6.49 |
| Ideal solar efficiency of a 2 µm film (%) | 2.86 | 2.87 | 2.83 | 0.03 | 13.06 |
| Solar limit of a perfect absorber with the same gap (%) | 4.67 | 4.67 | 4.61 | 0.07 | 32.67 |
| Reflectance at 589 nm (%) | 3.81 | 3.81 | 3.80 | 0.00 | 4.51 |

The error bar of HSE06's gaps is the 0.0055 eV between its two meshes, and covers the mesh alone.

#### Limits

The shift rests on HSE06. Another hybrid can give another gap, which the error bars don't cover.

Local fields differ between the axes, so they can change the birefringence by far more than its error bar here. A self-consistent response to a field includes them, and this spectrum doesn't.

Gaussians at a few k-points give the absorption just above the edge as separate bumps, and what they spill under the least direct gap is cut from ε₂ but kept in ε₁. So the onset and any thin film's efficiency are rough.

Transitions within an open shell (d–d or f–f), which are weak but can set a crystal's colour, aren't described by independent electrons. Nor are the multiplets and the pull of a hole left in such a shell, so an edge that starts on one is rough.



Further known sources of error: the limited number of empty bands.

## Carrier masses of Ca3Cr2Ga2O3F18 (S16)

The bands are VASP's, in r²SCAN, with a Hubbard U where the polymorph has one.

The values are those of state S16, which stands for the polymorph.

### The bands

The cell, in Å, is the one relaxed in r²SCAN+rVV10, with 28 atoms. Tensors below are in its Cartesian frame, directions in square brackets are the nearest short multiples of its vectors, within 8°, and k-points are fractions of its reciprocal vectors.

```
    6.9349     0.0229    -0.0165
   -2.9448     6.5967    -0.0456
   -2.4175    -1.1916     8.2241
```

The density was found in r²SCAN+U without spin–orbit coupling, in VASP, with plane waves to 500 eV on a 4×4×3 mesh. rVV10, which serves the forces, is left out. U − J is 2.2 eV on Cr d, as fixed by matching HSE06's moment in this compound. The moments were started parallel, as in the lowest of the calculated orders, and the cell ended with 6.0 μB. That state is kept at every temperature. That parts the two spins' edges by over 1.2 eV for holes and 1079 meV for electrons. Once heat disorders the moments both spins would count alike, which can double a band's effective density of states and add up to (k/e) ln 2 to the size of its Seebeck coefficient.

VASP printed these iterations, with the energy, its change and the residuals:

```
       N       E                     dE             d eps       ncg     rms          rms(c)
DAV:   1     0.530318391085E+04    0.53032E+04   -0.10176E+05 15792   0.185E+03
DAV:   2     0.838541666369E+03   -0.44646E+04   -0.42982E+04 18984   0.916E+02
DAV:   3    -0.202309292013E+03   -0.10409E+04   -0.96685E+03 27328   0.482E+02
DAV:   4    -0.356763709377E+03   -0.15445E+03   -0.15027E+03 29952   0.228E+02
DAV:   5    -0.369406721208E+03   -0.12643E+02   -0.12232E+02 29904   0.726E+01
DAV:   6    -0.371021521354E+03   -0.16148E+01   -0.15811E+01 29800   0.205E+01    0.560E+01
DAV:   7    -0.254807056096E+03    0.11621E+03   -0.17681E+02 26488   0.840E+01    0.326E+01
DAV:   8    -0.248006472487E+03    0.68006E+01   -0.40742E+01 27984   0.444E+01    0.316E+01
DAV:   9    -0.245844704005E+03    0.21618E+01   -0.36409E+01 28376   0.245E+01    0.244E+01
DAV:  10    -0.247179637304E+03   -0.13349E+01   -0.29174E+00 28504   0.145E+01    0.193E+01
DAV:  11    -0.247967110588E+03   -0.78747E+00   -0.36265E+00 26856   0.158E+01    0.114E+01
DAV:  12    -0.248065887135E+03   -0.98777E-01   -0.16410E+00 28384   0.112E+01    0.698E+00
DAV:  13    -0.248182516382E+03   -0.11663E+00   -0.89212E-01 27968   0.131E+01    0.173E+00
DAV:  14    -0.248201820658E+03   -0.19304E-01   -0.91697E-02 27800   0.356E+00    0.832E-01
DAV:  15    -0.248199086294E+03    0.27344E-02   -0.28841E-02 27912   0.195E+00    0.671E-01
DAV:  16    -0.248199722166E+03   -0.63587E-03   -0.80187E-03 28024   0.102E+00    0.551E-01
DAV:  17    -0.248198493522E+03    0.12286E-02   -0.57338E-03 27784   0.947E-01    0.285E-01
DAV:  18    -0.248198208531E+03    0.28499E-03   -0.35472E-03 28128   0.425E-01    0.224E-01
DAV:  19    -0.248197963297E+03    0.24523E-03   -0.48471E-04 21248   0.236E-01    0.194E-01
DAV:  20    -0.248197618765E+03    0.34453E-03   -0.50080E-04 18624   0.317E-01    0.136E-01
DAV:  21    -0.248197458841E+03    0.15992E-03   -0.52608E-04 18984   0.266E-01    0.616E-02
DAV:  22    -0.248197395670E+03    0.63171E-04   -0.34384E-04 17624   0.166E-01    0.406E-02
DAV:  23    -0.248197331174E+03    0.64496E-04   -0.11725E-04 13448   0.136E-01    0.173E-02
DAV:  24    -0.248197337609E+03   -0.64348E-05   -0.93723E-05 13280   0.103E-01    0.106E-02
DAV:  25    -0.248197351405E+03   -0.13797E-04   -0.35510E-05 11928   0.833E-02    0.729E-03
DAV:  26    -0.248197365122E+03   -0.13716E-04   -0.26556E-05 11848   0.653E-02    0.391E-03
DAV:  27    -0.248197372068E+03   -0.69465E-05   -0.20788E-05 11856   0.632E-02    0.208E-03
DAV:  28    -0.248197372854E+03   -0.78570E-06   -0.16275E-05 11800   0.518E-02
   1 F= -.24819737E+03 E0= -.24819737E+03  d E =-.111215E-30  mag=     6.0000
```

Transport needs the bands' slopes within a few kT of each edge, which a uniform mesh smooths over where a valley is narrow. So the levels were found on an 8×6×6 mesh. No band bends sharply enough near an edge to need a finer spacing there. The mesh has 148 distinct k-points. 5 valence and 4 conduction levels come within 1.2 eV of the edges, and BoltzTraP2 fitted each by a Fourier series that reaches 91 Å in real space. The density, the levels and the fit took 6284 s on 16 CPUs (AMD EPYC).

These are the levels in eV that VASP returned at those k-points, beginning with the nearest to either edge. V1 is the highest valence level and C1 the lowest conduction level.

| k | V3 | V2 | V1 | C1 | C2 | C3 |
| --- | --- | --- | --- | --- | --- | --- |
| (0, 0.5, 0) | 0.2588 | 0.7806 | 0.8094 | 2.2686 | 2.3059 | 3.3475 |
| (0.5, 0, 0.5) | 0.2629 | 0.7907 | 0.8165 | 2.2746 | 2.3012 | 3.3554 |
| (0.5, 0, 0.333) | 0.2626 | 0.7908 | 0.8162 | 2.2767 | 2.3007 | 3.3564 |
| (0.5, 0.167, 0.5) | 0.2599 | 0.7904 | 0.8162 | 2.2767 | 2.2992 | 3.3563 |
| (0.5, 0.167, −0.333) | 0.2591 | 0.7904 | 0.8160 | 2.2756 | 2.2989 | 3.3551 |
| (0.375, −0.167, 0.5) | 0.2572 | 0.7893 | 0.8158 | 2.2781 | 2.2986 | 3.3568 |
| (0.375, 0, 0.5) | 0.2618 | 0.7896 | 0.8157 | 2.2757 | 2.3005 | 3.3558 |
| (0.5, 0.167, 0.333) | 0.2607 | 0.7904 | 0.8157 | 2.2803 | 2.2986 | 3.3585 |
| (0.5, 0.333, 0.5) | 0.2543 | 0.7897 | 0.8157 | 2.2810 | 2.2955 | 3.3580 |
| (0.5, 0.333, −0.333) | 0.2540 | 0.7898 | 0.8156 | 2.2782 | 2.2952 | 3.3558 |
| (0.5, 0.5, 0.5) | 0.2515 | 0.7893 | 0.8156 | 2.2831 | 2.2936 | 3.3587 |
| (0.375, −0.167, 0.333) | 0.2569 | 0.7894 | 0.8155 | 2.2765 | 2.2984 | 3.3554 |
| (0.375, 0, 0.333) | 0.2614 | 0.7897 | 0.8154 | 2.2770 | 2.3001 | 3.3563 |
| (0.375, 0, −0.333) | 0.2618 | 0.7894 | 0.8154 | 2.2787 | 2.3001 | 3.3574 |
| (0.375, −0.167, −0.333) | 0.2579 | 0.7892 | 0.8154 | 2.2825 | 2.2980 | 3.3595 |
| (0.5, 0, 0.167) | 0.2622 | 0.7908 | 0.8154 | 2.2805 | 2.2998 | 3.3581 |
| (0.5, 0.5, 0.333) | 0.2520 | 0.7893 | 0.8153 | 2.2819 | 2.2931 | 3.3578 |
| (0, 0.5, 0.167) | 0.2593 | 0.7805 | 0.8098 | 2.2699 | 2.3059 | 3.3484 |
| (0.5, 0, 0) | 0.2620 | 0.7908 | 0.8152 | 2.2824 | 2.2997 | 3.3588 |
| (0.5, 0.167, −0.167) | 0.2592 | 0.7906 | 0.8152 | 2.2778 | 2.2982 | 3.3558 |
| (0.5, 0.333, 0.333) | 0.2554 | 0.7897 | 0.8152 | 2.2830 | 2.2947 | 3.3591 |
| (0.375, −0.333, 0.5) | 0.2529 | 0.7889 | 0.8151 | 2.2815 | 2.2959 | 3.3579 |
| (0.5, 0.167, 0.167) | 0.2607 | 0.7905 | 0.8151 | 2.2826 | 2.2977 | 3.3591 |
| (0.125, 0.5, 0) | 0.2580 | 0.7826 | 0.8093 | 2.2701 | 2.3038 | 3.3488 |
| (0.375, 0, −0.167) | 0.2616 | 0.7894 | 0.8149 | 2.2827 | 2.2996 | 3.3592 |
| (0.375, 0.167, 0.5) | 0.2619 | 0.7896 | 0.8148 | 2.2771 | 2.2993 | 3.3561 |
| (0.375, −0.167, 0.167) | 0.2573 | 0.7894 | 0.8148 | 2.2788 | 2.2980 | 3.3565 |
| (0.5, 0.167, 0) | 0.2599 | 0.7906 | 0.8148 | 2.2811 | 2.2977 | 3.3578 |
| (0, 0.333, −0.167) | 0.2590 | 0.7802 | 0.8109 | 2.2704 | 2.3062 | 3.3497 |
| (0.375, 0, 0.167) | 0.2613 | 0.7896 | 0.8147 | 2.2811 | 2.2996 | 3.3582 |
| (0.375, 0.167, −0.333) | 0.2612 | 0.7898 | 0.8147 | 2.2767 | 2.2992 | 3.3554 |
| (0.375, −0.333, 0.333) | 0.2533 | 0.7890 | 0.8146 | 2.2781 | 2.2957 | 3.3557 |
| (0.375, −0.167, −0.167) | 0.2583 | 0.7891 | 0.8146 | 2.2847 | 2.2975 | 3.3605 |
| (0.5, 0.333, −0.167) | 0.2545 | 0.7897 | 0.8146 | 2.2769 | 2.2944 | 3.3547 |
| (0.375, −0.333, −0.333) | 0.2533 | 0.7889 | 0.8145 | 2.2838 | 2.2955 | 3.3594 |
| (0.25, 0, 0.5) | 0.2595 | 0.7862 | 0.8144 | 2.2774 | 2.3002 | 3.3565 |
| (0.375, 0, 0) | 0.2614 | 0.7896 | 0.8144 | 2.2837 | 2.2996 | 3.3596 |
| (0.5, 0.333, 0.167) | 0.2560 | 0.7898 | 0.8144 | 2.2819 | 2.2939 | 3.3580 |
| (0.25, −0.167, 0.5) | 0.2556 | 0.7865 | 0.8143 | 2.2792 | 2.2992 | 3.3569 |
| (0.375, 0.167, 0.333) | 0.2622 | 0.7897 | 0.8143 | 2.2798 | 2.2987 | 3.3577 |
| (0.375, −0.167, 0) | 0.2581 | 0.7893 | 0.8143 | 2.2826 | 2.2978 | 3.3589 |
| (0.25, 0, −0.333) | 0.2596 | 0.7859 | 0.8142 | 2.2805 | 2.3002 | 3.3582 |
| (0.375, 0.5, 0.5) | 0.2530 | 0.7889 | 0.8142 | 2.2826 | 2.2948 | 3.3579 |
| (0.5, 0.5, 0.167) | 0.2530 | 0.7892 | 0.8142 | 2.2790 | 2.2924 | 3.3558 |
| (0.125, 0.5, 0.167) | 0.2590 | 0.7825 | 0.8096 | 2.2710 | 2.3036 | 3.3495 |
| (0.5, 0.333, 0) | 0.2556 | 0.7897 | 0.8141 | 2.2787 | 2.2938 | 3.3558 |
| (0.25, 0, 0.333) | 0.2593 | 0.7863 | 0.8140 | 2.2786 | 2.3002 | 3.3570 |
| (0.375, 0.167, −0.167) | 0.2608 | 0.7897 | 0.8140 | 2.2787 | 2.2989 | 3.3561 |
| (0.375, 0.333, 0.5) | 0.2574 | 0.7893 | 0.8140 | 2.2808 | 2.2961 | 3.3572 |
| (0.25, −0.167, −0.333) | 0.2559 | 0.7864 | 0.8139 | 2.2832 | 2.2994 | 3.3595 |
| (0.25, −0.167, 0.333) | 0.2558 | 0.7866 | 0.8138 | 2.2772 | 2.2994 | 3.3556 |
| (0.375, 0.333, −0.333) | 0.2564 | 0.7893 | 0.8138 | 2.2783 | 2.2962 | 3.3553 |
| (0.5, 0.5, 0) | 0.2534 | 0.7892 | 0.8138 | 2.2775 | 2.2920 | 3.3548 |
| (0.125, 0, 0.5) | 0.2576 | 0.7823 | 0.8137 | 2.2773 | 2.3020 | 3.3565 |
| (0.375, 0.5, 0.333) | 0.2541 | 0.7889 | 0.8137 | 2.2807 | 2.2944 | 3.3568 |
| (0.375, 0.5, −0.333) | 0.2526 | 0.7889 | 0.8137 | 2.2817 | 2.2946 | 3.3572 |
| (0, 0.333, 0) | 0.2585 | 0.7802 | 0.8105 | 2.2715 | 2.3069 | 3.3503 |
| (0, 0, 0.5) | 0.2568 | 0.7807 | 0.8136 | 2.2767 | 2.3035 | 3.3563 |
| (0.125, 0, −0.333) | 0.2575 | 0.7820 | 0.8136 | 2.2796 | 2.3027 | 3.3579 |
| (0.25, 0, −0.167) | 0.2598 | 0.7859 | 0.8136 | 2.2841 | 2.3012 | 3.3603 |
| (0.375, −0.333, 0.167) | 0.2540 | 0.7888 | 0.8136 | 2.2768 | 2.2952 | 3.3547 |
| (0.375, −0.333, −0.167) | 0.2541 | 0.7888 | 0.8136 | 2.2823 | 2.2951 | 3.3584 |
| (0.125, −0.333, 0.167) | 0.2571 | 0.7823 | 0.8107 | 2.2716 | 2.3041 | 3.3509 |
| (0.25, 0, 0.167) | 0.2595 | 0.7864 | 0.8135 | 2.2822 | 2.3009 | 3.3591 |
| (0.375, 0.167, 0.167) | 0.2618 | 0.7898 | 0.8135 | 2.2818 | 2.2983 | 3.3583 |
| (0, 0.333, −0.333) | 0.2598 | 0.7802 | 0.8116 | 2.2717 | 2.3054 | 3.3507 |
| (0, 0, 0.333) | 0.2568 | 0.7805 | 0.8134 | 2.2783 | 2.3043 | 3.3574 |
| (0.125, 0, 0.333) | 0.2576 | 0.7824 | 0.8134 | 2.2785 | 2.3027 | 3.3573 |
| (0.25, 0.167, 0.5) | 0.2620 | 0.7862 | 0.8134 | 2.2773 | 2.3002 | 3.3559 |
| (0.375, 0.167, 0) | 0.2610 | 0.7897 | 0.8133 | 2.2810 | 2.2985 | 3.3574 |
| (0.375, 0.333, 0.333) | 0.2584 | 0.7893 | 0.8133 | 2.2819 | 2.2956 | 3.3578 |
| (0.125, 0.5, −0.167) | 0.2579 | 0.7827 | 0.8098 | 2.2719 | 2.3040 | 3.3500 |
| (0.125, −0.167, 0.5) | 0.2560 | 0.7826 | 0.8132 | 2.2775 | 2.3023 | 3.3559 |
| (0.25, 0, 0) | 0.2595 | 0.7860 | 0.8132 | 2.2845 | 2.3019 | 3.3607 |
| (0.25, 0.167, −0.333) | 0.2616 | 0.7861 | 0.8132 | 2.2772 | 2.3005 | 3.3556 |
| (0.375, −0.333, 0) | 0.2545 | 0.7888 | 0.8132 | 2.2788 | 2.2951 | 3.3562 |
| (0.125, 0, −0.167) | 0.2576 | 0.7818 | 0.8131 | 2.2822 | 2.3050 | 3.3599 |
| (0.25, −0.167, 0.167) | 0.2562 | 0.7864 | 0.8131 | 2.2789 | 2.3003 | 3.3568 |
| (0.25, −0.167, −0.167) | 0.2563 | 0.7863 | 0.8131 | 2.2844 | 2.3008 | 3.3606 |
| (0.125, 0.333, −0.167) | 0.2598 | 0.7822 | 0.8109 | 2.2721 | 2.3042 | 3.3508 |
| (0, 0, 0.167) | 0.2568 | 0.7801 | 0.8130 | 2.2807 | 2.3070 | 3.3592 |
| (0, 0.167, 0.5) | 0.2580 | 0.7806 | 0.8130 | 2.2758 | 2.3041 | 3.3550 |
| (0.125, 0, 0.167) | 0.2577 | 0.7821 | 0.8130 | 2.2813 | 2.3048 | 3.3593 |
| (0.125, 0.167, 0.5) | 0.2603 | 0.7820 | 0.8130 | 2.2762 | 2.3028 | 3.3553 |
| (0.125, 0.167, −0.333) | 0.2602 | 0.7817 | 0.8130 | 2.2756 | 2.3035 | 3.3548 |
| (0, 0.5, 0.333) | 0.2603 | 0.7806 | 0.8106 | 2.2722 | 2.3058 | 3.3501 |
| (0, 0.167, −0.333) | 0.2579 | 0.7801 | 0.8129 | 2.2745 | 2.3047 | 3.3541 |
| (0.125, −0.167, 0.333) | 0.2562 | 0.7825 | 0.8129 | 2.2757 | 2.3027 | 3.3548 |
| (0.125, −0.167, −0.333) | 0.2558 | 0.7825 | 0.8129 | 2.2807 | 2.3033 | 3.3580 |
| (0.25, −0.333, 0.5) | 0.2542 | 0.7865 | 0.8129 | 2.2798 | 2.2990 | 3.3563 |
| (0.25, −0.167, 0) | 0.2566 | 0.7863 | 0.8129 | 2.2821 | 2.3012 | 3.3592 |
| (0.375, 0.333, −0.167) | 0.2564 | 0.7895 | 0.8129 | 2.2767 | 2.2959 | 3.3540 |
| (0, 0.167, 0.333) | 0.2577 | 0.7806 | 0.8128 | 2.2786 | 2.3051 | 3.3568 |
| (0.125, 0, 0) | 0.2577 | 0.7819 | 0.8128 | 2.2827 | 2.3066 | 3.3605 |
| (0.25, 0.167, 0.333) | 0.2620 | 0.7863 | 0.8128 | 2.2797 | 2.3000 | 3.3572 |
| (0.375, 0.5, −0.167) | 0.2532 | 0.7889 | 0.8128 | 2.2786 | 2.2941 | 3.3552 |
| (0, 0, 0) | 0.2568 | 0.7800 | 0.8127 | 2.2815 | 2.3088 | 3.3600 |
| (0.125, 0.167, 0.333) | 0.2602 | 0.7822 | 0.8126 | 2.2787 | 2.3033 | 3.3567 |
| (0.375, 0.333, 0.167) | 0.2584 | 0.7892 | 0.8126 | 2.2803 | 2.2952 | 3.3565 |
| (0.375, 0.5, 0.167) | 0.2547 | 0.7889 | 0.8126 | 2.2776 | 2.2940 | 3.3548 |
| (0, 0.167, −0.167) | 0.2577 | 0.7799 | 0.8125 | 2.2757 | 2.3068 | 3.3550 |
| (0.25, 0.167, −0.167) | 0.2609 | 0.7861 | 0.8125 | 2.2789 | 2.3011 | 3.3563 |
| (0.125, 0.333, 0) | 0.2596 | 0.7823 | 0.8103 | 2.2727 | 2.3046 | 3.3512 |
| (0.125, 0.167, −0.167) | 0.2597 | 0.7816 | 0.8124 | 2.2770 | 2.3050 | 3.3556 |
| (0.125, −0.167, 0.167) | 0.2563 | 0.7823 | 0.8124 | 2.2769 | 2.3046 | 3.3558 |
| (0.25, −0.333, −0.333) | 0.2537 | 0.7863 | 0.8124 | 2.2816 | 2.2994 | 3.3575 |
| (0.125, −0.167, −0.167) | 0.2559 | 0.7823 | 0.8123 | 2.2813 | 2.3056 | 3.3589 |
| (0.25, −0.333, 0.333) | 0.2547 | 0.7864 | 0.8123 | 2.2763 | 2.2989 | 3.3542 |
| (0.375, 0.333, 0) | 0.2574 | 0.7894 | 0.8123 | 2.2776 | 2.2955 | 3.3546 |
| (0.375, 0.5, 0) | 0.2543 | 0.7889 | 0.8123 | 2.2765 | 2.2939 | 3.3540 |
| (0, 0.167, 0.167) | 0.2575 | 0.7804 | 0.8122 | 2.2794 | 2.3075 | 3.3575 |
| (0.125, 0.167, 0.167) | 0.2598 | 0.7820 | 0.8121 | 2.2798 | 2.3051 | 3.3575 |
| (0.25, 0.167, 0.167) | 0.2614 | 0.7863 | 0.8121 | 2.2813 | 2.3007 | 3.3579 |
| (0.125, −0.333, 0) | 0.2564 | 0.7823 | 0.8103 | 2.2731 | 2.3050 | 3.3518 |
| (0, 0.167, 0) | 0.2575 | 0.7801 | 0.8120 | 2.2779 | 2.3086 | 3.3566 |
| (0.125, −0.167, 0) | 0.2562 | 0.7821 | 0.8120 | 2.2793 | 2.3063 | 3.3577 |
| (0.25, 0.167, 0) | 0.2610 | 0.7862 | 0.8120 | 2.2806 | 2.3015 | 3.3574 |
| (0.125, −0.333, 0.333) | 0.2574 | 0.7823 | 0.8114 | 2.2732 | 2.3033 | 3.3519 |
| (0.125, 0.167, 0) | 0.2595 | 0.7818 | 0.8119 | 2.2788 | 2.3062 | 3.3569 |
| (0.125, −0.333, 0.5) | 0.2571 | 0.7826 | 0.8119 | 2.2762 | 2.3034 | 3.3537 |
| (0.25, 0.333, 0.5) | 0.2603 | 0.7865 | 0.8119 | 2.2787 | 2.2992 | 3.3554 |
| (0.25, 0.333, −0.333) | 0.2592 | 0.7865 | 0.8119 | 2.2768 | 2.2994 | 3.3540 |
| (0, 0.333, 0.5) | 0.2599 | 0.7804 | 0.8118 | 2.2742 | 2.3052 | 3.3523 |
| (0.25, 0.5, 0.5) | 0.2564 | 0.7865 | 0.8118 | 2.2794 | 2.2989 | 3.3554 |
| (0.125, 0.333, 0.5) | 0.2613 | 0.7824 | 0.8117 | 2.2755 | 2.3034 | 3.3533 |
| (0, 0.5, 0.5) | 0.2607 | 0.7805 | 0.8110 | 2.2735 | 2.3057 | 3.3511 |
| (0.125, 0.333, −0.333) | 0.2606 | 0.7823 | 0.8116 | 2.2735 | 2.3036 | 3.3520 |
| (0.125, 0.5, 0.333) | 0.2597 | 0.7827 | 0.8105 | 2.2735 | 2.3036 | 3.3513 |
| (0.25, 0.5, 0) | 0.2560 | 0.7865 | 0.8099 | 2.2735 | 2.2987 | 3.3516 |
| (0.125, −0.333, −0.333) | 0.2564 | 0.7827 | 0.8115 | 2.2777 | 2.3042 | 3.3547 |
| (0.25, −0.333, 0.167) | 0.2551 | 0.7863 | 0.8115 | 2.2748 | 2.2992 | 3.3533 |
| (0.25, −0.333, −0.167) | 0.2540 | 0.7864 | 0.8115 | 2.2798 | 2.3000 | 3.3567 |
| (0.25, 0.5, −0.333) | 0.2553 | 0.7866 | 0.8114 | 2.2787 | 2.2990 | 3.3548 |
| (0, 0.333, 0.333) | 0.2593 | 0.7806 | 0.8113 | 2.2754 | 2.3059 | 3.3530 |
| (0.25, 0.333, 0.333) | 0.2607 | 0.7865 | 0.8113 | 2.2792 | 2.2990 | 3.3557 |
| (0, 0.333, 0.167) | 0.2586 | 0.7805 | 0.8106 | 2.2739 | 2.3069 | 3.3519 |
| (0.25, −0.333, 0) | 0.2548 | 0.7864 | 0.8112 | 2.2765 | 2.2999 | 3.3546 |
| (0.125, 0.333, 0.333) | 0.2611 | 0.7824 | 0.8111 | 2.2762 | 2.3036 | 3.3536 |
| (0.25, 0.333, −0.167) | 0.2586 | 0.7865 | 0.8111 | 2.2751 | 2.2996 | 3.3528 |
| (0.25, 0.5, 0.333) | 0.2573 | 0.7864 | 0.8111 | 2.2772 | 2.2987 | 3.3541 |
| (0.125, 0.5, 0.5) | 0.2595 | 0.7827 | 0.8110 | 2.2753 | 2.3038 | 3.3524 |
| (0.25, 0.5, 0.167) | 0.2572 | 0.7864 | 0.8102 | 2.2744 | 2.2985 | 3.3522 |
| (0.125, 0.5, −0.333) | 0.2585 | 0.7826 | 0.8107 | 2.2745 | 2.3038 | 3.3517 |
| (0.125, −0.333, −0.167) | 0.2560 | 0.7825 | 0.8107 | 2.2760 | 2.3051 | 3.3537 |
| (0.25, 0.5, −0.167) | 0.2551 | 0.7865 | 0.8106 | 2.2758 | 2.2989 | 3.3529 |
| (0.25, 0.333, 0.167) | 0.2602 | 0.7866 | 0.8105 | 2.2776 | 2.2993 | 3.3545 |
| (0.125, 0.333, 0.167) | 0.2602 | 0.7823 | 0.8103 | 2.2747 | 2.3043 | 3.3525 |
| (0.25, 0.333, 0) | 0.2590 | 0.7865 | 0.8103 | 2.2754 | 2.2996 | 3.3530 |

BoltzTraP2 returned 0.8165 eV for the valence band's top and 2.2686 eV for the conduction band's bottom. Their difference is a gap of 1.452 eV, against 1.140 eV in the run that relaxed the cell, which had rVV10 and other settings, and no Hubbard term. The gap is left as it is, with no hybrid's correction.

A series can swing between its points, so 40 further k-points beside the edges were calculated and kept out of the fit:

| k | V1 calculated | V1 fitted | C1 calculated | C1 fitted |
| --- | --- | --- | --- | --- |
| (0.012, 0.329, −0.159) | 0.8109 | 0.8109 | 2.2706 | 2.2705 |
| (−0.013, 0.359, −0.185) | 0.8108 | 0.8107 | 2.2700 | 2.2700 |
| (−0.036, 0.349, −0.119) | 0.8105 | 0.8105 | 2.2701 | 2.2702 |
| (−0.095, 0.401, −0.205) | 0.8104 | 0.8103 | 2.2706 | 2.2704 |
| (0.012, 0.495, 0.007) | 0.8094 | 0.8094 | 2.2686 | 2.2686 |
| (−0.013, −0.474, −0.019) | 0.8094 | 0.8094 | 2.2687 | 2.2687 |
| (−0.036, −0.484, 0.047) | 0.8095 | 0.8095 | 2.2689 | 2.2689 |
| (−0.095, −0.432, −0.038) | 0.8096 | 0.8095 | 2.2702 | 2.2701 |
| (0.012, 0.495, 0.174) | 0.8099 | 0.8098 | 2.2700 | 2.2700 |
| (−0.013, −0.474, 0.148) | 0.8098 | 0.8098 | 2.2694 | 2.2695 |
| (−0.036, −0.484, 0.214) | 0.8101 | 0.8101 | 2.2706 | 2.2706 |
| (−0.095, −0.432, 0.129) | 0.8098 | 0.8099 | 2.2703 | 2.2703 |
| (0.137, 0.495, 0.007) | 0.8092 | 0.8093 | 2.2703 | 2.2704 |
| (0.112, −0.474, −0.019) | 0.8094 | 0.8094 | 2.2700 | 2.2700 |
| (0.089, −0.484, 0.047) | 0.8094 | 0.8094 | 2.2694 | 2.2694 |
| (0.03, −0.432, −0.038) | 0.8097 | 0.8096 | 2.2696 | 2.2695 |
| (0.137, 0.495, 0.174) | 0.8097 | 0.8096 | 2.2714 | 2.2714 |
| (0.112, −0.474, 0.148) | 0.8097 | 0.8096 | 2.2703 | 2.2703 |
| (0.089, −0.484, 0.214) | 0.8100 | 0.8099 | 2.2707 | 2.2708 |
| (0.03, −0.432, 0.129) | 0.8100 | 0.8099 | 2.2692 | 2.2692 |
| (0.387, −0.005, 0.341) | 0.8155 | 0.8156 | 2.2767 | 2.2767 |
| (0.362, 0.026, 0.315) | 0.8151 | 0.8150 | 2.2780 | 2.2779 |
| (0.339, 0.016, 0.381) | 0.8151 | 0.8151 | 2.2768 | 2.2768 |
| (0.28, 0.068, 0.295) | 0.8139 | 0.8138 | 2.2798 | 2.2797 |
| (0.387, −0.005, −0.493) | 0.8158 | 0.8158 | 2.2756 | 2.2756 |
| (0.362, 0.026, 0.481) | 0.8155 | 0.8155 | 2.2758 | 2.2758 |
| (0.339, 0.016, −0.453) | 0.8153 | 0.8152 | 2.2767 | 2.2766 |
| (0.28, 0.068, 0.462) | 0.8144 | 0.8143 | 2.2770 | 2.2770 |
| (−0.488, −0.005, 0.341) | 0.8162 | 0.8162 | 2.2765 | 2.2766 |
| (0.487, 0.026, 0.315) | 0.8161 | 0.8161 | 2.2775 | 2.2775 |
| (0.464, 0.016, 0.381) | 0.8162 | 0.8162 | 2.2758 | 2.2758 |
| (0.405, 0.068, 0.295) | 0.8153 | 0.8152 | 2.2787 | 2.2787 |
| (−0.488, −0.005, −0.493) | 0.8165 | 0.8165 | 2.2746 | 2.2746 |
| (0.487, 0.026, 0.481) | 0.8164 | 0.8165 | 2.2747 | 2.2747 |
| (0.464, 0.016, −0.453) | 0.8163 | 0.8164 | 2.2749 | 2.2749 |
| (0.405, 0.068, 0.462) | 0.8157 | 0.8157 | 2.2757 | 2.2757 |
| (−0.488, 0.162, −0.493) | 0.8163 | 0.8163 | 2.2765 | 2.2765 |
| (0.487, 0.193, 0.481) | 0.8160 | 0.8160 | 2.2776 | 2.2777 |
| (0.464, 0.183, −0.453) | 0.8158 | 0.8159 | 2.2764 | 2.2764 |
| (0.405, 0.235, 0.462) | 0.8149 | 0.8148 | 2.2791 | 2.2792 |

Over all the bands, weighted by how near each level is to its edge, the root mean square miss is 0.1 meV. The series doesn't overshoot the calculated edges.

### Valleys and band edges

A valley is a minimum of a band's distance from the gap. Minima with a barrier of under 15 meV between them count as one valley, which is placed at a point of symmetry if it holds one, and its depth is that of its lowest point. These lie within 0.3 eV of their edge. Copies are those that symmetry makes, less any that are joined in that way, and more copies or bands hold more carriers at the same energy. Each band here holds one electron to a cell, since the two spins are counted apart.

| Carriers | k | Depth (eV) | Copies | Bands |
| --- | --- | --- | --- | --- |
| holes | (0.5, 0, 0.5) | 0.000 | 1 | 1 |
| holes | (0.5, 0, 0) | 0.026 | 1 | 1 |
| electrons | (0, 0.5, 0) | 0.000 | 1 | 1 |
| electrons | (0.5, 0.5, 0) | 0.023 | 1 | 1 |

The highest valence band is 0.01 eV wide among the calculated points, and the lowest conduction band 0.02 eV.

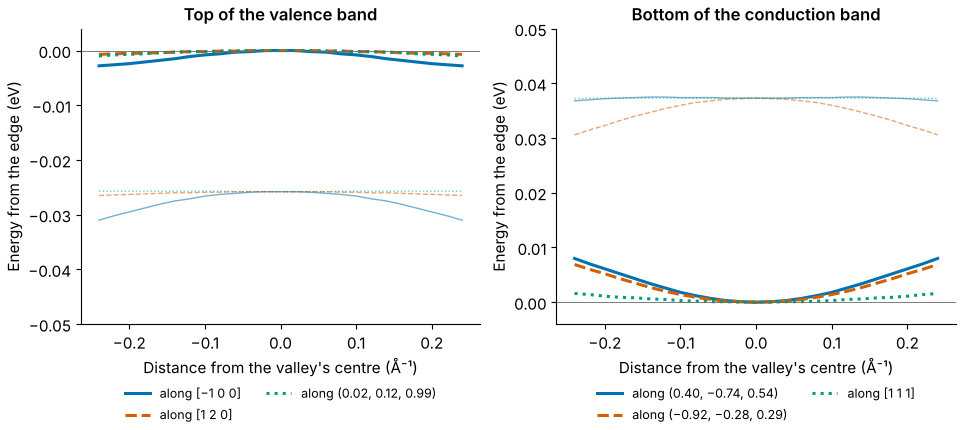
The interpolated bands of Ca3Cr2Ga2O3F18 (S16) near each edge, in r²SCAN+U, along the three principal axes of that side's conductivity. Thick lines are the band at the edge, and thin ones any of the next three that come into view. The two panels have their own scales.

The band at the holes' edge, in eV from that edge, through k = (0.5, 0, 0.5):

| Distance (Å⁻¹) | Along [−1 0 0] | Along [1 2 0] | Along (0.02, 0.12, 0.99) |
| --- | --- | --- | --- |
| −0.24 | −0.0028 | −0.0007 | −0.0010 |
| −0.22 | −0.0026 | −0.0006 | −0.0008 |
| −0.20 | −0.0024 | −0.0005 | −0.0007 |
| −0.18 | −0.0021 | −0.0005 | −0.0006 |
| −0.16 | −0.0018 | −0.0004 | −0.0004 |
| −0.14 | −0.0015 | −0.0003 | −0.0003 |
| −0.12 | −0.0011 | −0.0002 | −0.0002 |
| −0.10 | −0.0008 | −0.0002 | −0.0002 |
| −0.08 | −0.0006 | −0.0001 | −0.0001 |
| −0.06 | −0.0003 | −0.0001 | −0.0001 |
| −0.04 | −0.0002 | 0.0000 | 0.0000 |
| −0.02 | 0.0000 | 0.0000 | 0.0000 |
| 0.00 | 0.0000 | 0.0000 | 0.0000 |
| 0.02 | 0.0000 | 0.0000 | 0.0000 |
| 0.04 | −0.0002 | 0.0000 | 0.0000 |
| 0.06 | −0.0003 | −0.0001 | −0.0001 |
| 0.08 | −0.0006 | −0.0001 | −0.0001 |
| 0.10 | −0.0008 | −0.0002 | −0.0002 |
| 0.12 | −0.0011 | −0.0002 | −0.0002 |
| 0.14 | −0.0015 | −0.0003 | −0.0003 |
| 0.16 | −0.0018 | −0.0004 | −0.0004 |
| 0.18 | −0.0021 | −0.0005 | −0.0006 |
| 0.20 | −0.0024 | −0.0005 | −0.0007 |
| 0.22 | −0.0026 | −0.0006 | −0.0008 |
| 0.24 | −0.0028 | −0.0007 | −0.0010 |

Its rise is its mean move away from the gap at ±0.04 Å⁻¹, and a parabola has m/mₑ = 3.81 eV Å² × k² over that rise. These masses are the fitted series' at this one point, and the next section's average over all the warm carriers.

| Along | Rise (meV) | Mass (mₑ) |
| --- | --- | --- |
| [−1 0 0] | 0.20 | flat |
| [1 2 0] | 0.00 | flat |
| (0.02, 0.12, 0.99) | 0.00 | flat |

The band at the electrons' edge, in eV from that edge, through k = (0, 0.5, 0):

| Distance (Å⁻¹) | Along (0.40, −0.74, 0.54) | Along (−0.92, −0.28, 0.29) | Along [1 1 1] |
| --- | --- | --- | --- |
| −0.24 | 0.0080 | 0.0069 | 0.0016 |
| −0.22 | 0.0070 | 0.0060 | 0.0014 |
| −0.20 | 0.0061 | 0.0052 | 0.0011 |
| −0.18 | 0.0052 | 0.0043 | 0.0009 |
| −0.16 | 0.0043 | 0.0035 | 0.0008 |
| −0.14 | 0.0034 | 0.0027 | 0.0006 |
| −0.12 | 0.0026 | 0.0020 | 0.0005 |
| −0.10 | 0.0018 | 0.0014 | 0.0003 |
| −0.08 | 0.0012 | 0.0009 | 0.0002 |
| −0.06 | 0.0007 | 0.0005 | 0.0001 |
| −0.04 | 0.0003 | 0.0002 | 0.0001 |
| −0.02 | 0.0001 | 0.0001 | 0.0000 |
| 0.00 | 0.0000 | 0.0000 | 0.0000 |
| 0.02 | 0.0001 | 0.0001 | 0.0000 |
| 0.04 | 0.0003 | 0.0002 | 0.0001 |
| 0.06 | 0.0007 | 0.0005 | 0.0001 |
| 0.08 | 0.0012 | 0.0009 | 0.0002 |
| 0.10 | 0.0018 | 0.0014 | 0.0003 |
| 0.12 | 0.0026 | 0.0020 | 0.0005 |
| 0.14 | 0.0034 | 0.0027 | 0.0006 |
| 0.16 | 0.0043 | 0.0035 | 0.0008 |
| 0.18 | 0.0052 | 0.0043 | 0.0009 |
| 0.20 | 0.0061 | 0.0052 | 0.0011 |
| 0.22 | 0.0070 | 0.0060 | 0.0014 |
| 0.24 | 0.0080 | 0.0069 | 0.0016 |

Its rises and masses are found in the same way.

| Along | Rise (meV) | Mass (mₑ) |
| --- | --- | --- |
| (0.40, −0.74, 0.54) | 0.30 | 20 |
| (−0.92, −0.28, 0.29) | 0.20 | flat |
| [1 1 1] | 0.10 | flat |

### Effective masses

The mass that counts for conduction averages over every valley and band that the carriers occupy. With one time τ between collisions, σ = ne²τ/m, so the calculated σ/τ and n give the tensor 1/m without any knowledge of τ.

For holes at 300 K, BoltzTraP2 returned these densities and conductivities, with σ/τ in 10¹⁶ S/(m s):

| Fermi level into the band (eV) | Holes per cm³ | xx | xy | xz | yy | yz | zz |
| --- | --- | --- | --- | --- | --- | --- | --- |
| −0.320 | 1.32×10¹⁶ | 0.0000 | 0.0000 | 0.0000 | 0.0000 | 0.0000 | 0.0000 |
| −0.300 | 2.86×10¹⁶ | 0.0001 | 0.0000 | 0.0000 | 0.0000 | 0.0000 | 0.0000 |
| −0.280 | 6.21×10¹⁶ | 0.0002 | 0.0000 | 0.0000 | 0.0000 | 0.0000 | 0.0000 |
| −0.260 | 1.35×10¹⁷ | 0.0005 | 0.0000 | 0.0000 | 0.0001 | 0.0000 | 0.0000 |
| −0.240 | 2.92×10¹⁷ | 0.0010 | 0.0000 | 0.0000 | 0.0001 | 0.0000 | 0.0001 |
| −0.220 | 6.32×10¹⁷ | 0.0022 | −0.0001 | 0.0000 | 0.0003 | 0.0000 | 0.0001 |
| −0.200 | 1.37×10¹⁸ | 0.0048 | −0.0001 | −0.0001 | 0.0006 | 0.0000 | 0.0003 |
| −0.180 | 2.97×10¹⁸ | 0.0103 | −0.0003 | −0.0002 | 0.0013 | −0.0001 | 0.0006 |
| −0.160 | 6.43×10¹⁸ | 0.0223 | −0.0006 | −0.0004 | 0.0028 | −0.0002 | 0.0014 |
| −0.140 | 1.39×10¹⁹ | 0.0482 | −0.0012 | −0.0009 | 0.0061 | −0.0004 | 0.0030 |
| −0.120 | 3.01×10¹⁹ | 0.1039 | −0.0026 | −0.0019 | 0.0132 | −0.0008 | 0.0064 |
| −0.100 | 6.46×10¹⁹ | 0.2228 | −0.0056 | −0.0041 | 0.0281 | −0.0016 | 0.0136 |

Between those rows, the 1.0×10¹⁷ holes per cm³ of a net doping of 10¹⁷ have this σ/τ, in the same unit:

```
    0.000347    -0.000009    -0.000006
   -0.000009     0.000044    -0.000003
   -0.000006    -0.000003     0.000021
```

Dividing by ne²/mₑ = 0.2818, also in that unit, gives 1/m in 1/mₑ:

```
    0.00123    -0.00003    -0.00002
   -0.00003     0.00016    -0.00001
   -0.00002    -0.00001     0.00008
```

Its principal masses are over 30 along [1 0 0], over 30 along [1 2 0] and over 30 along (0.02, 0.12, 0.99). The conductivity mass of grains side by side is their harmonic mean, 2050 mₑ, which says only that the band is flat and its carriers are localised. The Fermi level lies 0.268 eV from the edge, inside the gap, where one parabolic band of free electrons would hold 7.99×10¹⁴ per cm³. The density-of-states mass is therefore (1.00×10¹⁷/7.99×10¹⁴)^(2/3) = 25.0 mₑ.

With four different tenths of the k-points left out of the fit, though never the two at the edges, the conductivity mass is 2046, 2049, 2055 and 2058. Its largest change, 9.5 mₑ, is taken as the error from the sampling.

For electrons at 300 K, BoltzTraP2 returned these densities and conductivities, with σ/τ in 10¹⁶ S/(m s):

| Fermi level into the band (eV) | Electrons per cm³ | xx | xy | xz | yy | yz | zz |
| --- | --- | --- | --- | --- | --- | --- | --- |
| −0.322 | 1.03×10¹⁶ | 0.0001 | 0.0000 | 0.0000 | 0.0000 | 0.0000 | 0.0000 |
| −0.302 | 2.22×10¹⁶ | 0.0001 | 0.0000 | 0.0000 | 0.0001 | −0.0001 | 0.0001 |
| −0.282 | 4.82×10¹⁶ | 0.0003 | 0.0000 | 0.0000 | 0.0002 | −0.0001 | 0.0002 |
| −0.262 | 1.04×10¹⁷ | 0.0006 | −0.0001 | 0.0000 | 0.0005 | −0.0003 | 0.0003 |
| −0.242 | 2.26×10¹⁷ | 0.0014 | −0.0001 | 0.0000 | 0.0011 | −0.0006 | 0.0007 |
| −0.222 | 4.91×10¹⁷ | 0.0030 | −0.0003 | 0.0000 | 0.0024 | −0.0014 | 0.0016 |
| −0.202 | 1.06×10¹⁸ | 0.0064 | −0.0006 | 0.0000 | 0.0051 | −0.0030 | 0.0035 |
| −0.182 | 2.30×10¹⁸ | 0.0140 | −0.0013 | 0.0000 | 0.0110 | −0.0064 | 0.0075 |
| −0.162 | 4.99×10¹⁸ | 0.0303 | −0.0028 | 0.0000 | 0.0239 | −0.0139 | 0.0162 |
| −0.142 | 1.08×10¹⁹ | 0.0654 | −0.0061 | −0.0001 | 0.0517 | −0.0301 | 0.0351 |
| −0.122 | 2.34×10¹⁹ | 0.1411 | −0.0131 | −0.0001 | 0.1113 | −0.0649 | 0.0756 |
| −0.102 | 5.03×10¹⁹ | 0.3026 | −0.0281 | −0.0003 | 0.2380 | −0.1387 | 0.1616 |

Between those rows, the 1.0×10¹⁷ electrons per cm³ of a net doping of 10¹⁷ have this σ/τ, in the same unit:

```
    0.000606    -0.000057     0.000000
   -0.000057     0.000480    -0.000280
    0.000000    -0.000280     0.000326
```

Dividing by ne²/mₑ = 0.2818, also in that unit, gives 1/m in 1/mₑ:

```
    0.00215    -0.00020     0.00000
   -0.00020     0.00170    -0.00099
    0.00000    -0.00099     0.00116
```

Its principal masses are over 30 along (−0.40, 0.74, −0.54), over 30 along (0.92, 0.28, −0.29) and over 30 along [1 1 1]. The conductivity mass of grains side by side is their harmonic mean, 599 mₑ, which says only that the band is flat and its carriers are localised. The Fermi level lies 0.263 eV from the edge, inside the gap, where one parabolic band of free electrons would hold 9.50×10¹⁴ per cm³. The density-of-states mass is therefore (1.00×10¹⁷/9.50×10¹⁴)^(2/3) = 22.3 mₑ.

With four different tenths of the k-points left out of the fit, though never the two at the edges, the conductivity mass is 599.8, 599.9, 600.3 and 599.3. Its largest change, 1.5 mₑ, is taken as the error from the sampling. BoltzTraP2's four fits and sums, for both carriers, took 9 s on 4 CPUs (AMD EPYC).

Hotter carriers reach further from the edge, where a band is no longer a parabola and other valleys begin:

| Carriers | T (K) | Lightest | Middle | Heaviest | Conductivity mass | Density-of-states mass |
| --- | --- | --- | --- | --- | --- | --- |
| holes | 300 | over 30 | over 30 | over 30 | over 30 | 25.0 |
| holes | 600 | over 30 | over 30 | over 30 | over 30 | 14.6 |
| holes | 900 | over 30 | over 30 | over 30 | over 30 | 10.3 |
| electrons | 300 | over 30 | over 30 | over 30 | over 30 | 22.3 |
| electrons | 600 | over 30 | over 30 | over 30 | over 30 | 13.8 |
| electrons | 900 | over 30 | over 30 | over 30 | over 30 | 9.99 |

### The undoped crystal

A band holds carriers as N = 2(m kT/2πħ²)^(3/2) levels at its edge would, with m the density-of-states mass above. Heat then excites nᵢ = √(N_c N_v) exp(−E_g/2kT) of each kind. The gap is 1.452 eV, as these bands have it, and is kept at its value for atoms at rest.

| T (K) | N_c (per cm³) | N_v (per cm³) | E_g/2kT | nᵢ (per cm³) | Fermi level above the valence top (eV) |
| --- | --- | --- | --- | --- | --- |
| 300 | 2.64×10²¹ | 3.14×10²¹ | 28.09 | 1.83×10⁹ | 0.728 |
| 600 | 3.66×10²¹ | 3.95×10²¹ | 14.04 | 3.03×10¹⁵ | 0.728 |
| 900 | 4.12×10²¹ | 4.33×10²¹ | 9.36 | 3.63×10¹⁷ | 0.728 |

### Limits

A mass's error bar is its largest change when a tenth of the k-points is left out of the fit. That covers the sampling alone, and not the functional or the model. Any open shell's filling is the one in which the run settled, and wasn't compared with others. No Boltzmann mobility is given. Moments that heat has disordered would scatter the carriers and change their bands, which this calculation leaves out. Whether the crystal can be doped is a question for its defects.

## Thermoelectric transport in Ca3Cr2Ga2O3F18 (S16)

The bands are VASP's, in r²SCAN, with a Hubbard U where the polymorph has one.

The values are those of state S16, which stands for the polymorph. The bands, and any rates of scattering, are those of the calculation of the carriers.

### From the bands alone

The Seebeck coefficient S is the mean entropy that a carrier takes with it, over its charge. It depends on how the time between collisions changes with energy, and not on its size, so with few carriers, all of one kind, the bands nearly settle it. Rigid bands are filled to each doping. Two simple models show how much it hangs on the scattering: one time for all carriers, and a rate in proportion to the density of states, as sound waves give. σ/τ is the conductivity for each second of that one time. A mean S is tr(σS)/tr σ, in which each direction counts by its conductivity, so off-diagonal terms can put it outside the three entries shown. The second model's rate can turn the sign of S, which is that model's doing and no prediction. Where heat excites about as many carriers as the doping gives, electrons and holes cancel in S, which then hangs on the gap and on the ratio of their times.

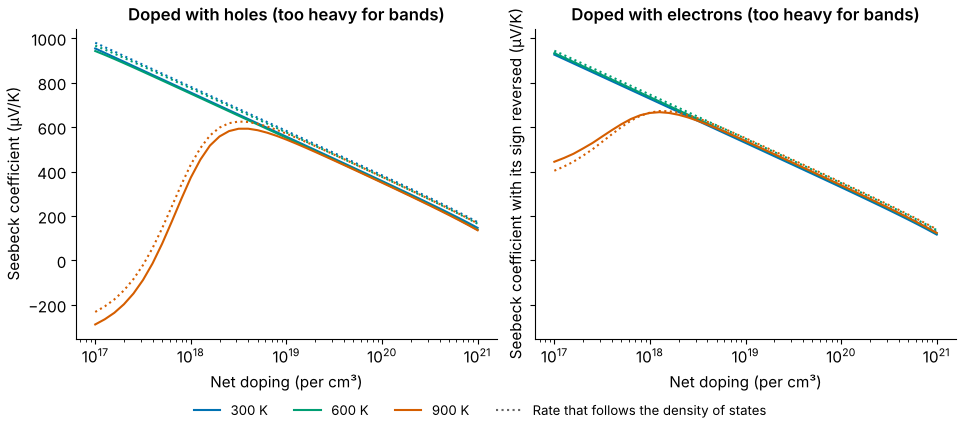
The Seebeck coefficient of Ca3Cr2Ga2O3F18 (S16) from its bands alone, for grains side by side. Solid lines give every carrier the same time between collisions, and dotted ones a rate of scattering in proportion to the density of states. Where the carriers are too heavy for bands, the values are only formal.

With holes, which are too heavy for band transport, so that these are formal values, BoltzTraP2's sums give the following, with S in μV/K:

| T (K) | Net doping per cm³ | Fermi level into the band (eV) | S xx | S yy | S zz | Mean S | Mean S in the second model | σ/τ (S/(m s)) |
| --- | --- | --- | --- | --- | --- | --- | --- | --- |
| 300 | 10¹⁷ | −0.268 | +963 | +910 | +906 | +954 | +980 | 1.38×10¹² |
| 300 | 3×10¹⁷ | −0.239 | +869 | +815 | +811 | +859 | +885 | 4.13×10¹² |
| 300 | 10¹⁸ | −0.208 | +765 | +711 | +708 | +755 | +781 | 1.38×10¹³ |
| 300 | 3×10¹⁸ | −0.180 | +670 | +616 | +613 | +661 | +687 | 4.12×10¹³ |
| 300 | 10¹⁹ | −0.149 | +566 | +513 | +509 | +557 | +583 | 1.37×10¹⁴ |
| 300 | 3×10¹⁹ | −0.120 | +471 | +418 | +414 | +462 | +488 | 4.11×10¹⁴ |
| 300 | 10²⁰ | −0.088 | +367 | +313 | +309 | +357 | +383 | 1.36×10¹⁵ |
| 300 | 3×10²⁰ | −0.059 | +270 | +214 | +210 | +260 | +286 | 3.97×10¹⁵ |
| 300 | 10²¹ | −0.023 | +155 | +96 | +92 | +147 | +172 | 1.20×10¹⁶ |
| 600 | 10¹⁷ | −0.547 | +949 | +899 | +886 | +942 | +967 | 8.12×10¹¹ |
| 600 | 3×10¹⁷ | −0.490 | +858 | +825 | +821 | +854 | +877 | 2.43×10¹² |
| 600 | 10¹⁸ | −0.428 | +755 | +723 | +721 | +751 | +774 | 8.09×10¹² |
| 600 | 3×10¹⁸ | −0.371 | +660 | +629 | +627 | +656 | +680 | 2.43×10¹³ |
| 600 | 10¹⁹ | −0.309 | +556 | +525 | +523 | +552 | +576 | 8.08×10¹³ |
| 600 | 3×10¹⁹ | −0.252 | +461 | +430 | +428 | +457 | +481 | 2.42×10¹⁴ |
| 600 | 10²⁰ | −0.189 | +356 | +325 | +323 | +352 | +376 | 7.98×10¹⁴ |
| 600 | 3×10²⁰ | −0.130 | +258 | +227 | +225 | +254 | +279 | 2.32×10¹⁵ |
| 600 | 10²¹ | −0.060 | +142 | +110 | +108 | +138 | +165 | 6.91×10¹⁵ |
| 900 | 10¹⁷ | −0.717 | −50 | −554 | −638 | −288 | −231 | 7.22×10¹² |
| 900 | 3×10¹⁷ | −0.697 | +145 | −443 | −561 | −103 | −36 | 6.81×10¹² |
| 900 | 10¹⁸ | −0.641 | +518 | −16 | −201 | +373 | +432 | 8.18×10¹² |
| 900 | 3×10¹⁸ | −0.563 | +620 | +438 | +348 | +591 | +624 | 1.80×10¹³ |
| 900 | 10¹⁹ | −0.471 | +549 | +513 | +496 | +544 | +571 | 5.72×10¹³ |
| 900 | 3×10¹⁹ | −0.385 | +457 | +438 | +430 | +454 | +481 | 1.70×10¹⁴ |
| 900 | 10²⁰ | −0.291 | +352 | +335 | +329 | +350 | +376 | 5.62×10¹⁴ |
| 900 | 3×10²⁰ | −0.202 | +254 | +238 | +231 | +252 | +279 | 1.63×10¹⁵ |
| 900 | 10²¹ | −0.097 | +138 | +123 | +115 | +136 | +167 | 4.80×10¹⁵ |

With four different tenths of the k-points left out of the fit, the mean S at 300 K and 10¹⁹ holes per cm³ is +556.9, +556.9, +557.1 and +557.1.

With electrons, which are too heavy for band transport, so that these are formal values, BoltzTraP2's sums give the following, with S in μV/K:

| T (K) | Net doping per cm³ | Fermi level into the band (eV) | S xx | S yy | S zz | Mean S | Mean S in the second model | σ/τ (S/(m s)) |
| --- | --- | --- | --- | --- | --- | --- | --- | --- |
| 300 | 10¹⁷ | −0.263 | −943 | −917 | −917 | −926 | −934 | 4.71×10¹² |
| 300 | 3×10¹⁷ | −0.235 | −848 | −823 | −822 | −831 | −839 | 1.41×10¹³ |
| 300 | 10¹⁸ | −0.204 | −745 | −719 | −718 | −728 | −735 | 4.70×10¹³ |
| 300 | 3×10¹⁸ | −0.175 | −650 | −624 | −624 | −633 | −641 | 1.41×10¹⁴ |
| 300 | 10¹⁹ | −0.144 | −546 | −520 | −520 | −529 | −537 | 4.69×10¹⁴ |
| 300 | 3×10¹⁹ | −0.116 | −451 | −425 | −425 | −434 | −442 | 1.40×10¹⁵ |
| 300 | 10²⁰ | −0.084 | −346 | −320 | −320 | −329 | −338 | 4.59×10¹⁵ |
| 300 | 3×10²⁰ | −0.054 | −249 | −222 | −222 | −232 | −241 | 1.31×10¹⁶ |
| 300 | 10²¹ | −0.019 | −135 | −106 | −105 | −117 | −128 | 3.64×10¹⁶ |
| 600 | 10¹⁷ | −0.543 | −941 | −927 | −927 | −933 | −944 | 2.31×10¹² |
| 600 | 3×10¹⁷ | −0.486 | −848 | −833 | −832 | −839 | −850 | 6.91×10¹² |
| 600 | 10¹⁸ | −0.424 | −745 | −729 | −729 | −735 | −746 | 2.30×10¹³ |
| 600 | 3×10¹⁸ | −0.367 | −650 | −635 | −634 | −640 | −652 | 6.91×10¹³ |
| 600 | 10¹⁹ | −0.305 | −546 | −531 | −530 | −537 | −548 | 2.30×10¹⁴ |
| 600 | 3×10¹⁹ | −0.248 | −451 | −436 | −435 | −442 | −453 | 6.87×10¹⁴ |
| 600 | 10²⁰ | −0.185 | −346 | −331 | −330 | −337 | −348 | 2.26×10¹⁵ |
| 600 | 3×10²⁰ | −0.126 | −248 | −233 | −232 | −239 | −251 | 6.49×10¹⁵ |
| 600 | 10²¹ | −0.056 | −132 | −116 | −116 | −123 | −137 | 1.84×10¹⁶ |
| 900 | 10¹⁷ | −0.713 | −246 | −632 | −687 | −444 | −404 | 8.16×10¹² |
| 900 | 3×10¹⁷ | −0.693 | −403 | −676 | −711 | −551 | −526 | 9.67×10¹² |
| 900 | 10¹⁸ | −0.637 | −620 | −695 | −704 | −664 | −665 | 1.77×10¹³ |
| 900 | 3×10¹⁸ | −0.559 | −631 | −633 | −634 | −632 | −643 | 4.66×10¹³ |
| 900 | 10¹⁹ | −0.467 | −543 | −534 | −533 | −537 | −550 | 1.52×10¹⁴ |
| 900 | 3×10¹⁹ | −0.381 | −450 | −439 | −439 | −443 | −456 | 4.55×10¹⁴ |
| 900 | 10²⁰ | −0.287 | −345 | −334 | −334 | −339 | −352 | 1.49×10¹⁵ |
| 900 | 3×10²⁰ | −0.199 | −247 | −236 | −236 | −241 | −254 | 4.30×10¹⁵ |
| 900 | 10²¹ | −0.093 | −131 | −120 | −119 | −124 | −140 | 1.23×10¹⁶ |

With four different tenths of the k-points left out of the fit, the mean S at 300 K and 10¹⁹ electrons per cm³ is −529.1, −529.0, −529.2 and −529.1.

### Limits

The error bar on a Seebeck coefficient from the bands alone is its largest change when a tenth of the k-points is left out of the fit. That covers the sampling alone, and not the functional or the model. U − J is 2.2 eV on Cr d, as fixed by matching HSE06's moment in this compound. The moments were started parallel, as in the lowest of the calculated orders, and the cell ended with 6.0 μB. That state is kept at every temperature. That parts the two spins' edges by over 1.2 eV for holes and 1079 meV for electrons. Once heat disorders the moments both spins would count alike, which can double a band's effective density of states and add up to (k/e) ln 2 to the size of its Seebeck coefficient. Any open shell's filling is the one in which the run settled, and wasn't compared with others. No power factor is given. Moments that heat has disordered would scatter the carriers and change their bands, which this calculation leaves out. The holes are so heavy that they may hop, and the Seebeck coefficient of a band then doesn't apply. The electrons are so heavy that they may hop, and the Seebeck coefficient of a band then doesn't apply. The bands are taken as rigid, and as they are at 0 K. Whether the crystal can be doped so far, or survives these temperatures, isn't decided here.
